# Simulated properties of Si3Ge3C10Se2S2N20F20, polymorph S4

The nominal charges in Si3Ge3C10Se2S2N20F20 are Si +4, Ge +4, C +4, Se +4, S +4, N -3 and F -1. A structure search gave the polymorphs and their orderings their names. “The learned potential” is the interatomic potential of that search. Our DFT code, like VASP, is a plane-wave DFT code. These logs supplement a report on the compound, whose other calculations supply the inputs that aren't derived here.

S4, an ordered state, as partly relaxed in r²SCAN+rVV10 with no U, in fractional coordinates:
P1; a 6.470, b 8.390, c 19.347, α 91.9, β 92.3, γ 102.9
Si 0.209 0.531 0.097
Si 0.559 0.595 0.573
Si 0.718 0.218 0.965
Ge 0.773 0.785 0.211
Ge 0.333 0.401 0.782
Ge 0.141 0.497 0.379
C 0.190 0.186 0.660
C 0.135 0.260 0.720
C 0.583 0.164 0.650
C 0.913 0.248 0.722
C 0.137 0.809 0.305
C 0.948 0.709 0.283
C 0.801 0.177 0.662
C 0.195 0.971 0.279
C 0.397 0.168 0.648
C 0.845 0.302 0.840
Se 0.834 0.498 0.311
Se 0.344 0.760 0.370
S 0.064 0.049 0.220
S 0.970 0.115 0.605
N 0.195 0.784 0.544
N 0.862 0.314 0.902
N 0.484 0.870 0.760
N 0.139 0.895 0.876
N 0.335 0.131 0.468
N 0.731 0.737 0.955
N 0.023 0.767 0.533
N 0.665 0.652 0.912
N 0.838 0.130 0.384
N 0.212 0.890 0.051
N 0.467 0.237 0.482
N 0.243 0.022 0.043
N 0.028 0.656 0.704
N 0.096 0.006 0.858
N 0.835 0.011 0.407
N 0.596 0.214 0.157
N 0.627 0.919 0.793
N 0.737 0.313 0.152
N 0.986 0.775 0.713
N 0.816 0.301 0.777
F 0.022 0.510 0.041
F 0.092 0.440 0.463
F 0.588 0.332 0.000
F 0.621 0.767 0.612
F 0.272 0.348 0.353
F 0.221 0.359 0.123
F 0.434 0.308 0.849
F 0.337 0.501 0.596
F 0.813 0.787 0.124
F 0.571 0.603 0.207
F 0.541 0.516 0.740
F 0.545 0.618 0.493
F 0.420 0.611 0.063
F 0.606 0.911 0.235
F 0.561 0.057 0.936
F 0.225 0.544 0.824
F 0.163 0.638 0.159
F 0.371 0.063 0.309
F 0.869 0.167 0.022
F 0.731 0.496 0.590
Si has 4 N/F at 1.56–1.69 Å; Ge has 2 or 3 F at 1.71–1.77 Å; C has 0 to 2 N/F at 1.21–1.37 Å; C–C contacts of 1.21–1.44 Å; C–S contacts of 1.63–1.73 Å; C–Se contacts of 1.86–1.91 Å; N–N contacts of 1.10 Å; Se–C contacts of 1.86–1.91 Å.
By those neighbours, no two Si share an anion; no two Ge share an anion; the C polyhedra share corners with one another and form isolated groups; no two Se share an anion; no two S share an anion. All the bonds between cations and anions together form isolated groups.

A calculation below may use another cell or other axes, or relax the structure again.

## Charges and bonding of Si3Ge3C10Se2S2N20F20 in polymorph S4

It is one ordered structure, in space group P1.

Bader's analysis divides space at the surfaces across which the electron density has no gradient, so that each nucleus has a basin. The basins were found in the density of all electrons, rebuilt from the projector-augmented waves, with the weights of Yu and Trinkle in critic2. The smooth valence density was then added up in them, since a grid can't resolve the cusps at the nuclei.

The cell has 60 atoms, and these vectors in Å, which fix the axes x, y and z and all fractional coordinates: a₁ = (6.4703, -0.0153, -0.0030); a₂ = (-1.8487, 8.1833, 0.0200); a₃ = (-0.7845, -0.8677, 19.3120). The density is that of r²SCAN+rVV10 in VASP at 600 eV, on a 3×2×1 mesh of k-points, and is tabulated on a grid of 96×120×288 points.

```
       N       E                     dE             d eps       ncg     rms          rms(c)
DAV:   1    -0.512742220377E+03   -0.51274E+03   -0.97022E+00  2824   0.210E+01    0.440E+00
DAV:   2    -0.512691461550E+03    0.50759E-01   -0.76949E-01  2992   0.509E+00    0.351E+00
DAV:   3    -0.512682954862E+03    0.85067E-02   -0.21246E-01  3080   0.289E+00    0.117E+00
DAV:   4    -0.512681283645E+03    0.16712E-02   -0.43508E-02  3016   0.161E+00    0.372E-01
DAV:   5    -0.512681055864E+03    0.22778E-03   -0.72413E-03  3088   0.457E-01    0.142E-01
DAV:   6    -0.512680798989E+03    0.25687E-03   -0.10586E-03  3088   0.277E-01    0.865E-02
DAV:   7    -0.512680704396E+03    0.94593E-04   -0.39204E-04  3096   0.109E-01    0.587E-02
DAV:   8    -0.512680610393E+03    0.94003E-04   -0.18389E-04  2744   0.118E-01    0.317E-02
DAV:   9    -0.512680595055E+03    0.15338E-04   -0.12650E-04  2608   0.510E-02
   1 F= -.51268060E+03 E0= -.51268060E+03  d E =-.105999E-21
```

This is critic2's table, with the atoms in order of atomic number. Volumes are in bohr³, each of 0.14818 Å³. The last column has the valence electrons in each basin, and the columns cp, ncp and mult, which label the sites, aren't used. Nor are Pop and Lap, the sums of the whole density and its Laplacian, which the cusps spoil.

```
* Integrated atomic properties
# Integrable properties 1 to 4
# Id   cp   ncp   Name  Z   mult     Volume            Pop             Lap          electrons
  1    1    1      C    6   --   6.69758608E+01  6.10156513E+00 -3.26677520E-02  4.10266418E+00
  2    2    2      C    6   --   8.21842324E+01  6.27598020E+00 -4.20142744E-01  4.27082196E+00
  3    3    3      C    6   --   8.76428605E+01  5.62555241E+00 -9.25361151E-03  3.62504505E+00
  4    4    4      C    6   --   5.37496570E+01  5.38534141E+00 -8.28591016E-02  3.37939566E+00
  5    5    5      C    6   --   6.97808993E+01  6.06204739E+00 -2.14681852E-02  4.02430414E+00
  6    6    6      C    6   --   8.30470259E+01  6.43389661E+00 -7.49633616E-02  4.42175509E+00
  7    7    7      C    6   --   6.98209601E+01  6.02920993E+00  3.11320810E-02  4.02635194E+00
  8    8    8      C    6   --   6.07698923E+01  5.70540962E+00  1.01055671E-02  3.71918682E+00
  9    9    9      C    6   --   8.85466088E+01  5.65372821E+00  7.89511178E-02  3.63783080E+00
  10   10   10     C    6   --   4.11015936E+01  4.10379350E+00 -3.18450626E-01  2.08783560E+00
  11   11   11     N    7   --   1.20486506E+02  6.98722094E+00 -1.59158605E-02  5.00024059E+00
  12   12   12     N    7   --   1.46008620E+02  8.71005494E+00  3.02455290E-02  6.69980638E+00
  13   13   13     N    7   --   1.24231282E+02  6.98847908E+00  2.18405659E-01  5.00382704E+00
  14   14   14     N    7   --   1.37585276E+02  6.96127545E+00 -4.03854074E-03  4.98786203E+00
  15   15   15     N    7   --   1.26133727E+02  7.00892197E+00  1.21055892E-03  4.99674740E+00
  16   16   16     N    7   --   1.38720630E+02  6.94949747E+00 -2.65078460E-01  4.95327679E+00
  17   17   17     N    7   --   1.21180663E+02  7.00056481E+00 -6.43616341E-02  5.00648026E+00
  18   18   18     N    7   --   1.41556876E+02  7.02419842E+00  1.49431006E-01  5.03907986E+00
  19   19   19     N    7   --   1.23866848E+02  6.95736569E+00  1.10361761E-02  4.98863517E+00
  20   20   20     N    7   --   1.34061465E+02  6.98539135E+00 -1.15196886E-01  5.00432900E+00
  21   21   21     N    7   --   1.33067931E+02  6.99220673E+00  4.27725780E-02  5.01039314E+00
  22   22   22     N    7   --   1.27842641E+02  6.95528581E+00 -8.62456367E-02  4.98734018E+00
  23   23   23     N    7   --   1.20883579E+02  7.00953580E+00 -7.68829214E-02  5.01823496E+00
  24   24   24     N    7   --   1.27455720E+02  7.01673465E+00 -6.55937331E-01  5.01223427E+00
  25   25   25     N    7   --   1.41866700E+02  7.03273844E+00  2.06949280E-01  5.02056091E+00
  26   26   26     N    7   --   1.32819361E+02  6.98029833E+00  1.30855423E-01  4.97843864E+00
  27   27   27     N    7   --   1.21143547E+02  6.98313323E+00 -3.11902711E-02  4.99931252E+00
  28   28   28     N    7   --   1.18244881E+02  7.01081258E+00 -1.03538592E-01  5.02281923E+00
  29   29   29     N    7   --   1.25552027E+02  6.97344614E+00 -1.06448648E-01  4.98219834E+00
  30   30   30     N    7   --   1.06374234E+02  8.50537722E+00 -9.25170333E-01  6.49302772E+00
  31   31   31     F    9   --   1.31913184E+02  9.87399830E+00  6.41744843E-02  7.82908118E+00
  32   32   32     F    9   --   1.30410052E+02  9.72356040E+00 -5.53936726E-02  7.70209421E+00
  33   33   33     F    9   --   1.29610398E+02  9.83341840E+00 -3.19525521E-01  7.82772251E+00
  34   34   34     F    9   --   1.23017503E+02  9.85269666E+00 -3.58837259E-02  7.83068135E+00
  35   35   35     F    9   --   1.30001536E+02  9.69750368E+00 -1.54961000E-01  7.70607865E+00
  36   36   36     F    9   --   1.26880802E+02  9.85330766E+00  6.76310343E-01  7.83061381E+00
  37   37   37     F    9   --   1.19538705E+02  9.66803446E+00  8.34560638E-04  7.71106698E+00
  38   38   38     F    9   --   1.16291503E+02  9.80741167E+00 -2.03115307E-01  7.83072045E+00
  39   39   39     F    9   --   1.30231635E+02  9.65862370E+00  1.27476633E+00  7.68936907E+00
  40   40   40     F    9   --   1.16962292E+02  9.69274349E+00  4.67783274E-01  7.73843890E+00
  41   41   41     F    9   --   1.18959714E+02  9.97541174E+00  1.12827993E+00  7.70805679E+00
  42   42   42     F    9   --   1.27385941E+02  9.92566513E+00 -1.49501948E-01  7.84132336E+00
  43   43   43     F    9   --   1.32867440E+02  9.79313003E+00 -1.43544200E-02  7.82369089E+00
  44   44   44     F    9   --   1.20584645E+02  9.73488881E+00 -1.26453956E+00  7.72108678E+00
  45   45   45     F    9   --   1.23008328E+02  9.87370023E+00  6.45428507E-01  7.83381557E+00
  46   46   46     F    9   --   1.31402819E+02  9.65435134E+00  1.39919376E+00  7.69878527E+00
  47   47   47     F    9   --   1.17128302E+02  9.82236545E+00  5.58965301E-01  7.83978560E+00
  48   48   48     F    9   --   1.03713167E+02  9.61003929E+00  3.99672928E-02  7.64157602E+00
  49   49   49     F    9   --   1.34787505E+02  9.81290896E+00 -2.80419839E-01  7.83140056E+00
  50   50   50     F    9   --   1.20169444E+02  9.83295303E+00  7.37986993E-02  7.83021218E+00
  51   51   51     Si   14  --   1.90370691E+01  1.07156827E+01 -5.50767812E-01  7.02424191E-01
  52   52   52     Si   14  --   1.89283559E+01  1.04067076E+01  8.62985138E-02  7.02378653E-01
  53   53   53     Si   14  --   1.97827299E+01  1.17518527E+01  2.08256689E-01  7.38873557E-01
  54   54   54     S    16  --   2.00508684E+02  1.58084791E+01 -9.90586468E-02  5.71835561E+00
  55   55   55     S    16  --   1.90680502E+02  1.57722962E+01 -6.00227714E-03  5.62470145E+00
  56   56   56     Ge   32  --   5.73748489E+01  3.28937677E+01 -9.84085177E-01  1.16711777E+01
  57   57   57     Ge   32  --   6.07695334E+01  3.44946948E+01 -1.12517707E-01  1.16204153E+01
  58   58   58     Ge   32  --   8.35734508E+01  2.90255744E+01  2.23605792E-01  1.22149090E+01
  59   59   59     Se   34  --   2.43748222E+02  3.33072167E+01  5.76259062E-03  5.85822696E+00
  60   60   60     Se   34  --   2.18431210E+02  3.32015828E+01 -2.40657066E-02  5.96845147E+00
  61    --   --    ??   --  --   2.47086423E+01  1.05265815E+00 -8.79993651E-02  1.05339272E+00
  62    --   --    ??   --  --   2.22488193E+00  1.60974078E-01 -1.25188711E-02  1.61055442E-01
------------------------------------------------------------------------------------------------
  Sum                            6.89733515E+03  6.24697263E+02 -9.19581598E-12  3.57999998E+02
```

critic2 took 16.4 s, reading the grids included, with 16 threads (AMD EPYC).

The basins hold 358.000 of the cell's 358 valence electrons, and fill 1022.08 of its 1022.08 Å³. An atom's charge is the valence count that the calculation gives it, less the electrons N in its basin. Its radius is that of a sphere of the basin's volume.

| Site | Atoms | Fractional position | Valence | N | Charge (e) | Volume (Å³) | Radius (Å) |
| --- | --- | --- | --- | --- | --- | --- | --- |
| Si1 | 1 | 0.209 0.531 0.097 | 4 | 0.702 | +3.298 | 2.82 | 0.88 |
| Si2 | 1 | 0.559 0.595 0.573 | 4 | 0.702 | +3.298 | 2.80 | 0.87 |
| Si3 | 1 | 0.718 0.218 0.965 | 4 | 0.739 | +3.261 | 2.93 | 0.89 |
| Ge1 | 1 | 0.773 0.785 0.211 | 14 | 11.671 | +2.329 | 8.50 | 1.27 |
| Ge2 | 1 | 0.333 0.401 0.782 | 14 | 11.620 | +2.380 | 9.01 | 1.29 |
| Ge3 | 1 | 0.141 0.497 0.379 | 14 | 12.215 | +1.785 | 12.38 | 1.44 |
| C1 | 1 | 0.190 0.186 0.660 | 4 | 4.103 | -0.103 | 9.92 | 1.33 |
| C2 | 1 | 0.135 0.260 0.720 | 4 | 4.271 | -0.271 | 12.18 | 1.43 |
| C3 | 1 | 0.583 0.164 0.650 | 4 | 3.625 | +0.375 | 12.99 | 1.46 |
| C4 | 1 | 0.913 0.248 0.722 | 4 | 3.379 | +0.621 | 7.96 | 1.24 |
| C5 | 1 | 0.137 0.809 0.305 | 4 | 4.024 | -0.024 | 10.34 | 1.35 |
| C6 | 1 | 0.948 0.709 0.283 | 4 | 4.422 | -0.422 | 12.31 | 1.43 |
| C7 | 1 | 0.801 0.177 0.662 | 4 | 4.026 | -0.026 | 10.35 | 1.35 |
| C8 | 1 | 0.195 0.971 0.279 | 4 | 3.719 | +0.281 | 9.01 | 1.29 |
| C9 | 1 | 0.397 0.168 0.648 | 4 | 3.638 | +0.362 | 13.12 | 1.46 |
| C10 | 1 | 0.845 0.302 0.840 | 4 | 2.088 | +1.912 | 6.09 | 1.13 |
| Se1 | 1 | 0.834 0.498 0.311 | 6 | 5.858 | +0.142 | 36.12 | 2.05 |
| Se2 | 1 | 0.344 0.760 0.370 | 6 | 5.968 | +0.032 | 32.37 | 1.98 |
| S1 | 1 | 0.064 0.049 0.220 | 6 | 5.718 | +0.282 | 29.71 | 1.92 |
| S2 | 1 | 0.970 0.115 0.605 | 6 | 5.625 | +0.375 | 28.26 | 1.89 |
| N1 | 1 | 0.195 0.784 0.544 | 5 | 5.000 | 0.000 | 17.85 | 1.62 |
| N2 | 1 | 0.862 0.314 0.902 | 5 | 6.700 | -1.700 | 21.64 | 1.73 |
| N3 | 1 | 0.484 0.870 0.760 | 5 | 5.004 | -0.004 | 18.41 | 1.64 |
| N4 | 1 | 0.139 0.895 0.876 | 5 | 4.988 | +0.012 | 20.39 | 1.69 |
| N5 | 1 | 0.336 0.131 0.468 | 5 | 4.997 | +0.003 | 18.69 | 1.65 |
| N6 | 1 | 0.731 0.737 0.955 | 5 | 4.953 | +0.047 | 20.56 | 1.70 |
| N7 | 1 | 0.023 0.767 0.533 | 5 | 5.006 | -0.006 | 17.96 | 1.62 |
| N8 | 1 | 0.665 0.652 0.912 | 5 | 5.039 | -0.039 | 20.98 | 1.71 |
| N9 | 1 | 0.838 0.130 0.384 | 5 | 4.989 | +0.011 | 18.36 | 1.64 |
| N10 | 1 | 0.212 0.890 0.051 | 5 | 5.004 | -0.004 | 19.87 | 1.68 |
| N11 | 1 | 0.467 0.237 0.482 | 5 | 5.010 | -0.010 | 19.72 | 1.68 |
| N12 | 1 | 0.243 0.022 0.043 | 5 | 4.987 | +0.013 | 18.94 | 1.65 |
| N13 | 1 | 0.028 0.656 0.704 | 5 | 5.018 | -0.018 | 17.91 | 1.62 |
| N14 | 1 | 0.096 0.006 0.858 | 5 | 5.012 | -0.012 | 18.89 | 1.65 |
| N15 | 1 | 0.835 0.011 0.407 | 5 | 5.021 | -0.021 | 21.02 | 1.71 |
| N16 | 1 | 0.596 0.214 0.157 | 5 | 4.978 | +0.022 | 19.68 | 1.67 |
| N17 | 1 | 0.627 0.919 0.793 | 5 | 4.999 | +0.001 | 17.95 | 1.62 |
| N18 | 1 | 0.737 0.313 0.152 | 5 | 5.023 | -0.023 | 17.52 | 1.61 |
| N19 | 1 | 0.986 0.775 0.713 | 5 | 4.982 | +0.018 | 18.60 | 1.64 |
| N20 | 1 | 0.816 0.301 0.777 | 5 | 6.493 | -1.493 | 15.76 | 1.56 |
| F1 | 1 | 0.022 0.510 0.041 | 7 | 7.829 | -0.829 | 19.55 | 1.67 |
| F2 | 1 | 0.092 0.440 0.463 | 7 | 7.702 | -0.702 | 19.32 | 1.66 |
| F3 | 1 | 0.588 0.332 0.000 | 7 | 7.828 | -0.828 | 19.21 | 1.66 |
| F4 | 1 | 0.621 0.767 0.612 | 7 | 7.831 | -0.831 | 18.23 | 1.63 |
| F5 | 1 | 0.272 0.348 0.353 | 7 | 7.706 | -0.706 | 19.26 | 1.66 |
| F6 | 1 | 0.221 0.359 0.123 | 7 | 7.831 | -0.831 | 18.80 | 1.65 |
| F7 | 1 | 0.434 0.308 0.849 | 7 | 7.711 | -0.711 | 17.71 | 1.62 |
| F8 | 1 | 0.337 0.501 0.596 | 7 | 7.831 | -0.831 | 17.23 | 1.60 |
| F9 | 1 | 0.813 0.787 0.124 | 7 | 7.689 | -0.689 | 19.30 | 1.66 |
| F10 | 1 | 0.571 0.603 0.207 | 7 | 7.738 | -0.738 | 17.33 | 1.61 |
| F11 | 1 | 0.541 0.516 0.740 | 7 | 7.708 | -0.708 | 17.63 | 1.61 |
| F12 | 1 | 0.545 0.618 0.493 | 7 | 7.841 | -0.841 | 18.88 | 1.65 |
| F13 | 1 | 0.420 0.611 0.064 | 7 | 7.824 | -0.824 | 19.69 | 1.68 |
| F14 | 1 | 0.606 0.911 0.235 | 7 | 7.721 | -0.721 | 17.87 | 1.62 |
| F15 | 1 | 0.561 0.057 0.936 | 7 | 7.834 | -0.834 | 18.23 | 1.63 |
| F16 | 1 | 0.225 0.544 0.824 | 7 | 7.699 | -0.699 | 19.47 | 1.67 |
| F17 | 1 | 0.163 0.638 0.159 | 7 | 7.840 | -0.840 | 17.36 | 1.61 |
| F18 | 1 | 0.371 0.063 0.309 | 7 | 7.642 | -0.642 | 15.37 | 1.54 |
| F19 | 1 | 0.869 0.167 0.022 | 7 | 7.831 | -0.831 | 19.97 | 1.68 |
| F20 | 1 | 0.731 0.496 0.590 | 7 | 7.830 | -0.830 | 17.81 | 1.62 |

The density also has 2 maxima away from the nuclei, whose 1.21 electrons a cell belong to no atom here. The largest holds 1.05.

For an error bar the charges were found again in r²SCAN with lighter settings: 500 eV, a 2×2×1 mesh, a grid of 80×100×240 points and no rVV10.

```
* Integrated atomic properties
# Integrable properties 1 to 4
# Id   cp   ncp   Name  Z   mult     Volume            Pop             Lap          electrons
  1    1    1      C    6   --   6.72851523E+01  6.08928025E+00  2.87996032E-02  4.11581210E+00
  2    2    2      C    6   --   8.21248870E+01  6.30973868E+00 -1.57022834E-01  4.27253339E+00
  3    3    3      C    6   --   8.71105664E+01  5.60124090E+00 -1.53071328E-01  3.61447421E+00
  4    4    4      C    6   --   5.38526831E+01  5.38395573E+00  1.90919450E-01  3.38297514E+00
  5    5    5      C    6   --   7.18963606E+01  6.23969313E+00 -5.25292836E-03  4.17931869E+00
  6    6    6      C    6   --   8.32144582E+01  6.53340024E+00 -3.69090011E-02  4.42842702E+00
  7    7    7      C    6   --   7.03524473E+01  6.06420754E+00 -4.35875532E-02  4.04547572E+00
  8    8    8      C    6   --   6.04929946E+01  5.71147799E+00  3.06563410E-03  3.70589335E+00
  9    9    9      C    6   --   8.71415138E+01  5.57612869E+00  3.58893627E-01  3.58058138E+00
  10   10   10     C    6   --   4.14015851E+01  4.06887108E+00  5.38309200E-02  2.09588681E+00
  11   11   11     N    7   --   1.20286935E+02  6.93024857E+00  9.03459895E-03  4.99695819E+00
  12   12   12     N    7   --   1.46233346E+02  8.67629888E+00  8.19052269E-02  6.70351680E+00
  13   13   13     N    7   --   1.24359308E+02  6.99326069E+00 -4.41883909E-02  5.01132926E+00
  14   14   14     N    7   --   1.37158970E+02  6.91104576E+00  5.72904059E-02  4.94482971E+00
  15   15   15     N    7   --   1.26339220E+02  7.00224254E+00 -1.43049088E-02  5.00770602E+00
  16   16   16     N    7   --   1.38786399E+02  6.92334026E+00  1.52234391E-01  4.97219599E+00
  17   17   17     N    7   --   1.21318544E+02  7.07337591E+00  1.15243625E-02  5.00935300E+00
  18   18   18     N    7   --   1.41054313E+02  7.06679002E+00  8.44393555E-02  5.01968116E+00
  19   19   19     N    7   --   1.23552769E+02  7.11346104E+00 -3.82013930E-02  4.96672449E+00
  20   20   20     N    7   --   1.33767711E+02  7.15883062E+00 -9.71707641E-02  5.00851793E+00
  21   21   21     N    7   --   1.32595764E+02  6.94065890E+00  1.05007889E-02  4.99801265E+00
  22   22   22     N    7   --   1.27691818E+02  6.93508384E+00  3.21961845E-02  4.98329388E+00
  23   23   23     N    7   --   1.20511231E+02  6.99880180E+00 -1.43963004E-01  5.00444690E+00
  24   24   24     N    7   --   1.28109131E+02  7.03130897E+00  6.45227663E-02  5.05517314E+00
  25   25   25     N    7   --   1.42106855E+02  7.03240251E+00 -2.27433207E-02  5.04094948E+00
  26   26   26     N    7   --   1.32579848E+02  6.91950855E+00 -1.56102790E-01  4.97618965E+00
  27   27   27     N    7   --   1.21031371E+02  7.00000629E+00 -7.46486616E-03  4.99130206E+00
  28   28   28     N    7   --   1.18160396E+02  6.98662365E+00 -1.57657450E-01  5.02447538E+00
  29   29   29     N    7   --   1.25801675E+02  6.98243893E+00 -2.43440761E-02  4.99545640E+00
  30   30   30     N    7   --   1.06681216E+02  8.46649336E+00  1.59739149E-01  6.48867954E+00
  31   31   31     F    9   --   1.31332262E+02  9.92180889E+00  8.54756247E-02  7.82743989E+00
  32   32   32     F    9   --   1.29937242E+02  9.75070744E+00  3.08648614E-02  7.70138915E+00
  33   33   33     F    9   --   1.29532953E+02  1.01751298E+01 -2.97935303E-01  7.82666404E+00
  34   34   34     F    9   --   1.22842828E+02  9.84396633E+00  1.04737952E-01  7.82814669E+00
  35   35   35     F    9   --   1.29263620E+02  9.74695829E+00 -5.49877948E-02  7.70460926E+00
  36   36   36     F    9   --   1.25858030E+02  9.77248692E+00  1.45267466E+00  7.82914512E+00
  37   37   37     F    9   --   1.19000249E+02  9.71831692E+00 -9.03948503E-02  7.70904340E+00
  38   38   38     F    9   --   1.16092322E+02  1.02743785E+01 -5.03947859E-01  7.82832847E+00
  39   39   39     F    9   --   1.30534602E+02  9.79162012E+00  2.37228362E-01  7.68841937E+00
  40   40   40     F    9   --   1.16914573E+02  9.65093996E+00  4.11607864E-02  7.73733353E+00
  41   41   41     F    9   --   1.18993783E+02  9.56161476E+00 -1.25233131E-01  7.70806284E+00
  42   42   42     F    9   --   1.27042590E+02  9.75330780E+00  1.73579394E-01  7.83937081E+00
  43   43   43     F    9   --   1.32213431E+02  9.79990197E+00 -8.04181586E-02  7.82170232E+00
  44   44   44     F    9   --   1.20531639E+02  9.61670503E+00  2.65964333E-01  7.72025464E+00
  45   45   45     F    9   --   1.22742594E+02  9.85279264E+00 -3.49092536E-01  7.83162320E+00
  46   46   46     F    9   --   1.29426628E+02  9.62265771E+00  1.33271901E-01  7.69738027E+00
  47   47   47     F    9   --   1.17112695E+02  9.98370877E+00  2.79183441E-01  7.83826440E+00
  48   48   48     F    9   --   1.03774129E+02  9.57177590E+00 -8.85126404E-02  7.63955403E+00
  49   49   49     F    9   --   1.34117258E+02  9.71907717E+00 -7.00792123E-02  7.82942597E+00
  50   50   50     F    9   --   1.19470780E+02  9.69233517E+00  3.60108840E-01  7.82756513E+00
  51   51   51     Si   14  --   1.92033660E+01  1.09183392E+01 -1.31264929E+00  7.10087835E-01
  52   52   52     Si   14  --   1.91297457E+01  1.01655204E+01 -2.40805330E-01  7.09356648E-01
  53   53   53     Si   14  --   2.00003253E+01  1.03414652E+01  2.09083680E-01  7.47768114E-01
  54   54   54     S    16  --   2.02124940E+02  1.67525129E+01 -7.59116782E-02  5.72933225E+00
  55   55   55     S    16  --   1.90011342E+02  1.49613053E+01 -2.89888754E-03  5.60573003E+00
  56   56   56     Ge   32  --   5.74896123E+01  2.82106665E+01 -3.33083737E-01  1.16768975E+01
  57   57   57     Ge   32  --   6.09687893E+01  2.83157291E+01 -6.41219073E-02  1.16290857E+01
  58   58   58     Ge   32  --   8.35420062E+01  2.90846175E+01 -5.77819521E-02  1.22188146E+01
  59   59   59     Se   34  --   2.43887761E+02  3.30423422E+01  3.97399522E-03  5.85782263E+00
  60   60   60     Se   34  --   2.18637054E+02  3.24420038E+01  1.14374733E-01  5.96886811E+00
  61    --   --    ??   --  --   2.57579400E+01  1.08914246E+00 -9.44244949E-02  1.08996215E+00
  62    --   --    ??   --  --   1.38981739E+00  9.63348492E-04  4.77572373E-02  9.62966298E-04
  63    --   --    ??   --  --   6.01144178E-01  3.09044626E-04  4.36986443E-03  3.07633766E-04
  64    --   --    ??   --  --   1.37632252E+00  3.61122333E-04  1.40146463E-01  3.71417109E-04
  65    --   --    ??   --  --   2.40412699E+00  5.27025751E-04 -4.02331818E-02  5.43169125E-04
  66    --   --    ??   --  --   3.16426690E-01  7.43223900E-05  5.87386769E-04  7.62169200E-05
  67    --   --    ??   --  --   7.60748225E-01  1.17944795E-04  1.05657445E-03  1.22350321E-04
------------------------------------------------------------------------------------------------
  Sum                            6.89733515E+03  6.11866403E+02 -4.58001258E-12  3.58000001E+02
```

critic2 took 6.4 s, reading the grids included, with 16 threads (AMD EPYC).

Then they were found with those settings in the hybrid HSE06.

```
       N       E                     dE             d eps       ncg     rms          rms(c)
DAV:   1    -0.496175650028E+03   -0.49618E+03   -0.38799E+00  2312   0.198E+01    0.345E+00
DAV:   2    -0.496277662160E+03   -0.10201E+00   -0.86527E-01  2232   0.414E+00    0.200E+00
DAV:   3    -0.496283566052E+03   -0.59039E-02   -0.56324E-02  2412   0.970E-01    0.157E+00
DAV:   4    -0.496281751551E+03    0.18145E-02   -0.40066E-03  1272   0.352E-01    0.120E+00
DAV:   5    -0.496280494638E+03    0.12569E-02   -0.21836E-03  1048   0.213E-01    0.916E-01
DAV:   6    -0.496279873279E+03    0.62136E-03   -0.11397E-03   912   0.188E-01    0.694E-01
DAV:   7    -0.496279569161E+03    0.30412E-03   -0.97344E-04   912   0.172E-01    0.527E-01
DAV:   8    -0.496279438377E+03    0.13078E-03   -0.77332E-04   912   0.149E-01    0.400E-01
DAV:   9    -0.496279381821E+03    0.56557E-04   -0.55250E-04   912   0.133E-01    0.305E-01
DAV:  10    -0.496279359867E+03    0.21953E-04   -0.40204E-04   912   0.106E-01    0.231E-01
DAV:  11    -0.496279348926E+03    0.10941E-04   -0.25962E-04   912   0.934E-02    0.177E-01
DAV:  12    -0.496279342292E+03    0.66339E-05   -0.17863E-04   912   0.721E-02    0.134E-01
DAV:  13    -0.496279336504E+03    0.57878E-05   -0.11461E-04   912   0.623E-02    0.103E-01
DAV:  14    -0.496279330847E+03    0.56579E-05   -0.77813E-05   876   0.491E-02
   1 F= -.49627933E+03 E0= -.49627933E+03  d E =-.340263E-22
```

```
* Integrated atomic properties
# Integrable properties 1 to 4
# Id   cp   ncp   Name  Z   mult     Volume            Pop             Lap          electrons
  1    1    1      C    6   --   6.76109219E+01  6.10286197E+00  3.19213601E-02  4.12933518E+00
  2    2    2      C    6   --   8.25696051E+01  6.32712873E+00 -1.25545862E-01  4.29010132E+00
  3    3    3      C    6   --   8.71318213E+01  5.60981764E+00 -1.16440704E-01  3.62290821E+00
  4    4    4      C    6   --   5.37999138E+01  5.38369949E+00  1.58541972E-01  3.38282441E+00
  5    5    5      C    6   --   7.19887470E+01  6.23752973E+00 -3.29217153E-04  4.17790266E+00
  6    6    6      C    6   --   8.32914923E+01  6.54451510E+00 -4.37100053E-02  4.44007117E+00
  7    7    7      C    6   --   7.06576498E+01  6.07935692E+00 -6.84294771E-02  4.06038415E+00
  8    8    8      C    6   --   6.00888939E+01  5.69708823E+00 -5.48543606E-03  3.69206945E+00
  9    9    9      C    6   --   8.70411043E+01  5.57256866E+00  3.29937861E-01  3.57670829E+00
  10   10   10     C    6   --   4.06838548E+01  4.05787859E+00  7.05208913E-02  2.08469685E+00
  11   11   11     N    7   --   1.20374706E+02  6.92939530E+00 -1.18667352E-03  4.99688097E+00
  12   12   12     N    7   --   1.46494999E+02  8.67645690E+00  7.06282192E-02  6.70344155E+00
  13   13   13     N    7   --   1.24416421E+02  6.99229136E+00 -2.74186223E-02  5.01048478E+00
  14   14   14     N    7   --   1.37046680E+02  6.91181440E+00  5.11847067E-02  4.94562774E+00
  15   15   15     N    7   --   1.26477141E+02  7.00174549E+00 -9.70064382E-03  5.00824459E+00
  16   16   16     N    7   --   1.38800494E+02  6.92272461E+00  1.46184232E-01  4.97094086E+00
  17   17   17     N    7   --   1.21491589E+02  7.07272562E+00  1.24173801E-02  5.00940237E+00
  18   18   18     N    7   --   1.41314910E+02  7.06759195E+00  7.49755893E-02  5.01957757E+00
  19   19   19     N    7   --   1.23750055E+02  7.11681608E+00 -2.96507439E-02  4.97138232E+00
  20   20   20     N    7   --   1.34070462E+02  7.15839089E+00 -9.20175634E-02  5.00751311E+00
  21   21   21     N    7   --   1.32896411E+02  6.94035895E+00  6.48716231E-03  4.99879139E+00
  22   22   22     N    7   --   1.27789069E+02  6.93480278E+00  5.11405221E-02  4.98238696E+00
  23   23   23     N    7   --   1.20642742E+02  6.99772062E+00 -1.50212373E-01  5.00359516E+00
  24   24   24     N    7   --   1.28323225E+02  7.03032541E+00  6.57581134E-02  5.05396040E+00
  25   25   25     N    7   --   1.42523842E+02  7.02849850E+00 -1.64746067E-02  5.03867371E+00
  26   26   26     N    7   --   1.32743080E+02  6.92017113E+00 -1.54645605E-01  4.97683335E+00
  27   27   27     N    7   --   1.21112084E+02  7.00045751E+00 -6.04080286E-03  4.99199430E+00
  28   28   28     N    7   --   1.18390816E+02  6.98539784E+00 -1.53182973E-01  5.02316639E+00
  29   29   29     N    7   --   1.25892219E+02  6.98303014E+00 -2.12488771E-02  4.99617220E+00
  30   30   30     N    7   --   1.07059419E+02  8.47004523E+00  1.32717662E-01  6.49174640E+00
  31   31   31     F    9   --   1.31331633E+02  9.91988577E+00  7.25024062E-02  7.82434902E+00
  32   32   32     F    9   --   1.30200614E+02  9.76174384E+00  3.98229387E-02  7.71266304E+00
  33   33   33     F    9   --   1.29470507E+02  1.01738726E+01 -3.03037272E-01  7.82438677E+00
  34   34   34     F    9   --   1.22870403E+02  9.84253050E+00  1.13705900E-01  7.82707666E+00
  35   35   35     F    9   --   1.29469840E+02  9.75832556E+00 -6.52512601E-02  7.71636418E+00
  36   36   36     F    9   --   1.25746249E+02  9.77052402E+00  1.45811958E+00  7.82654264E+00
  37   37   37     F    9   --   1.19152481E+02  9.72698804E+00 -1.12798391E-01  7.71715954E+00
  38   38   38     F    9   --   1.16022008E+02  1.02727309E+01 -4.67483050E-01  7.82696325E+00
  39   39   39     F    9   --   1.30744372E+02  9.80198870E+00  2.76327934E-01  7.69819603E+00
  40   40   40     F    9   --   1.17141480E+02  9.66046304E+00  3.32056729E-02  7.74649074E+00
  41   41   41     F    9   --   1.19107043E+02  9.56991632E+00 -1.11834830E-01  7.71581080E+00
  42   42   42     F    9   --   1.27088949E+02  9.75171863E+00  1.73803269E-01  7.83840522E+00
  43   43   43     F    9   --   1.31998696E+02  9.79779343E+00 -6.70953831E-02  7.81832559E+00
  44   44   44     F    9   --   1.20627167E+02  9.62592952E+00  2.79638804E-01  7.72949377E+00
  45   45   45     F    9   --   1.22437516E+02  9.85198982E+00 -3.49054496E-01  7.83016673E+00
  46   46   46     F    9   --   1.29605377E+02  9.63207156E+00  1.43409943E-01  7.70600319E+00
  47   47   47     F    9   --   1.17010123E+02  9.98184031E+00  2.73997228E-01  7.83589418E+00
  48   48   48     F    9   --   1.04058176E+02  9.58420869E+00 -9.16061279E-02  7.65182129E+00
  49   49   49     F    9   --   1.34057972E+02  9.71810871E+00 -6.18446644E-02  7.82746689E+00
  50   50   50     F    9   --   1.19414826E+02  9.69086658E+00  3.54296435E-01  7.82621189E+00
  51   51   51     Si   14  --   1.92876658E+01  1.09284567E+01 -1.31502616E+00  7.19769237E-01
  52   52   52     Si   14  --   1.92129701E+01  1.01752724E+01 -2.44447084E-01  7.18897657E-01
  53   53   53     Si   14  --   2.01526376E+01  1.03542728E+01  2.04716303E-01  7.60173068E-01
  54   54   54     S    16  --   2.01717171E+02  1.67532173E+01 -5.21926996E-02  5.73183957E+00
  55   55   55     S    16  --   1.89182498E+02  1.49484226E+01 -4.78036041E-03  5.59241013E+00
  56   56   56     Ge   32  --   5.64493897E+01  2.81747526E+01 -3.67222870E-01  1.16412084E+01
  57   57   57     Ge   32  --   5.98510631E+01  2.82847351E+01 -5.78298782E-02  1.15978549E+01
  58   58   58     Ge   32  --   8.18990347E+01  2.90432868E+01 -6.61564655E-02  1.21780830E+01
  59   59   59     Se   34  --   2.44772620E+02  3.30542283E+01 -4.04218057E-02  5.87044873E+00
  60   60   60     Se   34  --   2.18839398E+02  3.24470868E+01  1.08318686E-01  5.97463963E+00
  61    --   --    ??   --  --   2.50852437E+01  1.05406641E+00 -8.90938925E-02  1.05484230E+00
  62    --   --    ??   --  --   1.38000252E+00  9.17518869E-04  3.91273578E-02  9.18708800E-04
  63    --   --    ??   --  --   6.07597538E-01  2.93343059E-04  6.16484018E-03  2.95635765E-04
  64    --   --    ??   --  --   1.40356728E+00  3.42773626E-04  1.44804587E-01  3.40613949E-04
  65    --   --    ??   --  --   2.37555158E+00  4.99235371E-04 -3.44622088E-02  4.90499963E-04
  66    --   --    ??   --  --   3.21443527E-01  6.99939980E-05 -2.09589449E-03  6.92491729E-05
  67    --   --    ??   --  --   7.67493498E-01  1.13666980E-04  1.07742689E-03  1.10756303E-04
------------------------------------------------------------------------------------------------
  Sum                            6.89733515E+03  6.11866737E+02  1.23830416E-12  3.58000001E+02
```

The error bar is the root of the sum of the squares of the two changes in each element's mean. It covers the settings and the choice between these two functionals, and not the choice of how to divide space.

| Element | First run (e) | Lighter settings (e) | HSE06 (e) | ± |
| --- | --- | --- | --- | --- |
| Si | +3.285 | +3.278 | +3.267 | 0.013 |
| Ge | +2.164 | +2.158 | +2.194 | 0.036 |
| Se | +0.087 | +0.087 | +0.078 | 0.009 |
| C | +0.270 | +0.258 | +0.254 | 0.013 |
| S | +0.328 | +0.333 | +0.338 | 0.007 |
| N | -0.160 | -0.160 | -0.160 | 0.000 |
| F | -0.773 | -0.772 | -0.775 | 0.004 |

Hirshfeld's rule divides space otherwise. It shares the density at each point among the atoms in proportion to their free, neutral densities, and usually gives smaller charges. Here it was applied to the smooth valence density of the first run.

```
* Integrated atomic properties
# Integrable properties 1 to 4
# Id   cp   ncp   Name  Z   mult     Volume            Pop             Lap          electrons
  1    1    1      C    6   --   7.47593937E+01  6.00949151E+00  4.95978773E-02  4.00535598E+00
  2    2    2      C    6   --   7.32570123E+01  6.11411355E+00  1.99996238E-02  4.12527107E+00
  3    3    3      C    6   --   9.87930882E+01  6.03525575E+00  1.19186683E-01  4.03494269E+00
  4    4    4      C    6   --   7.04350988E+01  5.95300162E+00  6.56391918E-01  3.94949522E+00
  5    5    5      C    6   --   7.32492014E+01  6.09999031E+00  1.08029984E-01  4.04696387E+00
  6    6    6      C    6   --   7.52325316E+01  6.11083801E+00  1.61494744E-02  4.09361294E+00
  7    7    7      C    6   --   7.69798587E+01  6.03134578E+00  3.73423591E-02  4.02287220E+00
  8    8    8      C    6   --   7.77855728E+01  5.86543766E+00  1.76180118E+00  3.87580591E+00
  9    9    9      C    6   --   9.71086242E+01  6.06852090E+00  3.78104474E-02  4.05299675E+00
  10   10   10     C    6   --   9.20572977E+01  5.81822888E+00  1.49325359E+00  3.81124326E+00
  11   11   11     N    7   --   1.17484131E+02  6.96923716E+00 -7.74406451E-02  4.98220881E+00
  12   12   12     N    7   --   9.14236672E+01  7.21614809E+00 -1.48943481E+00  5.19161309E+00
  13   13   13     N    7   --   1.22010920E+02  6.97714969E+00 -1.49343708E-02  4.99252084E+00
  14   14   14     N    7   --   1.37889636E+02  6.96166588E+00  4.18735048E-02  4.98823959E+00
  15   15   15     N    7   --   1.24856035E+02  7.01223299E+00 -2.24876988E-02  5.00005962E+00
  16   16   16     N    7   --   1.40939815E+02  6.98262554E+00  4.82434266E-02  4.98645986E+00
  17   17   17     N    7   --   1.18750133E+02  6.97677944E+00 -6.64480999E-02  4.98264256E+00
  18   18   18     N    7   --   1.36624392E+02  6.97974449E+00 -3.50054716E-02  4.99462997E+00
  19   19   19     N    7   --   1.22254211E+02  6.95370941E+00 -8.71158600E-02  4.98509934E+00
  20   20   20     N    7   --   1.29753195E+02  6.96250408E+00 -4.40774856E-02  4.98140287E+00
  21   21   21     N    7   --   1.28207988E+02  6.96740087E+00 -4.27747486E-02  4.98559050E+00
  22   22   22     N    7   --   1.28952615E+02  6.95707600E+00  3.03566489E-02  4.98911689E+00
  23   23   23     N    7   --   1.18590333E+02  6.97924588E+00 -1.22929873E-02  4.98794038E+00
  24   24   24     N    7   --   1.21543936E+02  7.00142300E+00 -6.72372630E-02  4.99699019E+00
  25   25   25     N    7   --   1.36125822E+02  7.00146915E+00 -5.68268404E-02  4.98920526E+00
  26   26   26     N    7   --   1.30332423E+02  6.99301837E+00  2.37565560E-02  4.99115677E+00
  27   27   27     N    7   --   1.18713452E+02  6.97458953E+00 -4.28024297E-02  4.99080116E+00
  28   28   28     N    7   --   1.16464810E+02  6.97946973E+00 -5.07244887E-02  4.99137741E+00
  29   29   29     N    7   --   1.23152381E+02  6.98741015E+00 -8.54900314E-03  4.99623031E+00
  30   30   30     N    7   --   7.40092413E+01  7.13418332E+00 -1.30461332E+00  5.11516107E+00
  31   31   31     F    9   --   8.61559067E+01  9.19143695E+00 -2.23628064E+00  7.13624991E+00
  32   32   32     F    9   --   9.31116083E+01  9.24615366E+00 -1.66729347E+00  7.23736586E+00
  33   33   33     F    9   --   8.80930752E+01  9.15949751E+00 -2.15369940E+00  7.14348442E+00
  34   34   34     F    9   --   8.39363027E+01  9.17655149E+00 -2.18105232E+00  7.14426979E+00
  35   35   35     F    9   --   9.01532013E+01  9.21899775E+00 -1.67526102E+00  7.24021198E+00
  36   36   36     F    9   --   8.60344620E+01  9.18292094E+00 -2.15297114E+00  7.14982478E+00
  37   37   37     F    9   --   8.02587890E+01  9.15298997E+00 -1.85615222E+00  7.20905628E+00
  38   38   38     F    9   --   8.03341916E+01  9.12307688E+00 -2.21199452E+00  7.13603810E+00
  39   39   39     F    9   --   9.17777850E+01  9.18182200E+00 -1.64843306E+00  7.22580460E+00
  40   40   40     F    9   --   8.16719552E+01  9.19748413E+00 -1.83127791E+00  7.25407391E+00
  41   41   41     F    9   --   8.26088949E+01  9.47439952E+00 -1.77976626E+00  7.21994883E+00
  42   42   42     F    9   --   8.46334333E+01  9.24195059E+00 -2.25649489E+00  7.14755374E+00
  43   43   43     F    9   --   8.87442455E+01  9.11893053E+00 -2.13148106E+00  7.13881686E+00
  44   44   44     F    9   --   8.33906128E+01  9.24876853E+00 -1.72945442E+00  7.24721890E+00
  45   45   45     F    9   --   8.40829564E+01  9.20320912E+00 -2.17576782E+00  7.15351120E+00
  46   46   46     F    9   --   9.34293696E+01  9.16312342E+00 -1.70514148E+00  7.22075682E+00
  47   47   47     F    9   --   7.74676496E+01  9.13570134E+00 -2.26398193E+00  7.14309799E+00
  48   48   48     F    9   --   8.30762076E+01  9.00336987E+00 -2.02477325E+00  7.03055978E+00
  49   49   49     F    9   --   8.89548785E+01  9.13937252E+00 -2.16796706E+00  7.14770289E+00
  50   50   50     F    9   --   8.34996637E+01  9.15042563E+00 -2.19603948E+00  7.13717121E+00
  51   51   51     Si   14  --   1.98378576E+02  1.34458464E+01  8.66885436E+00  3.47416264E+00
  52   52   52     Si   14  --   1.75164958E+02  1.31505464E+01  8.62606825E+00  3.48752493E+00
  53   53   53     Si   14  --   1.83412740E+02  1.44736633E+01  7.55505578E+00  3.50120502E+00
  54   54   54     S    16  --   1.99364188E+02  1.60368324E+01  1.20637234E-01  5.95933823E+00
  55   55   55     S    16  --   1.92293924E+02  1.59877212E+01  1.79678558E-01  5.85275334E+00
  56   56   56     Ge   32  --   1.70382135E+02  3.47027760E+01  4.95083010E+00  1.34217301E+01
  57   57   57     Ge   32  --   1.77199209E+02  3.62576513E+01  4.97624898E+00  1.33253282E+01
  58   58   58     Ge   32  --   1.91457451E+02  3.03810882E+01  3.68261999E+00  1.34938475E+01
  59   59   59     Se   34  --   2.36872038E+02  3.33129617E+01  7.89430014E-02  5.90939446E+00
  60   60   60     Se   34  --   2.13657922E+02  3.31646870E+01  1.85319324E-01  5.97498910E+00
------------------------------------------------------------------------------------------------
  Sum                            6.89733515E+03  6.24697263E+02  2.36681369E-10  3.57999998E+02
```

critic2 took 24.3 s, reading the grids included, with 16 threads (AMD EPYC).

| Element | Valence | Mean N | Hirshfeld charge (e) | Bader charge (e) |
| --- | --- | --- | --- | --- |
| Si | 4 | 3.488 | +0.512 | +3.285 |
| Ge | 14 | 13.414 | +0.586 | +2.164 |
| Se | 6 | 5.942 | +0.058 | +0.087 |
| C | 4 | 4.002 | -0.002 | +0.270 |
| S | 6 | 5.906 | +0.094 | +0.328 |
| N | 5 | 5.006 | -0.006 | -0.160 |
| F | 7 | 7.173 | -0.173 | -0.773 |

The nominal charges are oxidation states that were assumed with the composition, and not calculated, so they need not be this structure's. Against them the mean Bader charges are Si +3.29 for +4 (82%), Ge +2.16 for +4 (54%), Se +0.09 for +4 (2%), C +0.27 for +4 (7%), S +0.33 for +4 (8%), N -0.16 for -3 (5%) and F -0.77 for -1 (77%).

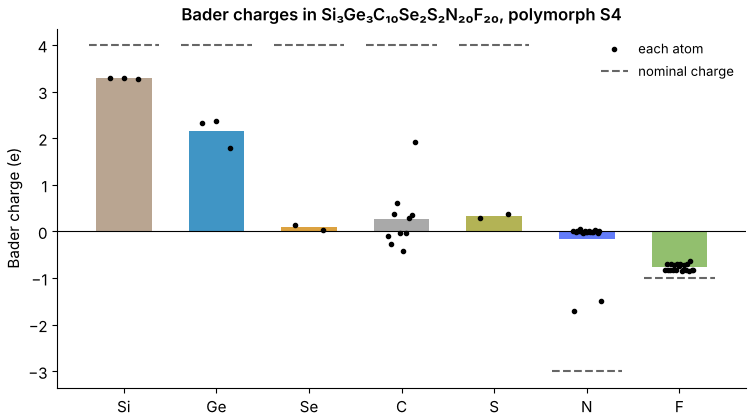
The Bader charge of each atom (dots) and each element's mean (bars), with the assumed nominal charges (dashed).

Neighbours are pairs with no third atom in the sphere that they span, and within 1.2 times either atom's nearest distance, with each distance scaled by the two covalent radii. A contact with under a fifth of the density of the densest one between the same elements is left out, as is one whose line dips twice. Along each pair's straight line the density of all electrons was interpolated, and its least value found. That lies close to the bond critical point of an unbent bond. It is low where closed shells touch, and higher where electrons are shared. Its place divides the distance into two radii.

| Pair | Distance (Å) | In the cell | Least density (e/Å³) | First radius (Å) | Second radius (Å) |
| --- | --- | --- | --- | --- | --- |
| N1–N7 | 1.097 | 1 | 4.816 | 0.55 | 0.55 |
| N6–N8 | 1.097 | 1 | 4.815 | 0.55 | 0.55 |
| N10–N12 | 1.097 | 1 | 4.816 | 0.55 | 0.55 |
| N13–N19 | 1.097 | 1 | 4.811 | 0.55 | 0.55 |
| N16–N18 | 1.097 | 1 | 4.811 | 0.55 | 0.55 |
| N17–N3 | 1.097 | 1 | 4.816 | 0.55 | 0.55 |
| N11–N5 | 1.098 | 1 | 4.809 | 0.55 | 0.55 |
| N14–N4 | 1.098 | 1 | 4.808 | 0.55 | 0.55 |
| N15–N9 | 1.098 | 1 | 4.806 | 0.55 | 0.55 |
| C10–N2 | 1.207 | 1 | 2.937 | 0.41 | 0.80 |
| C10–N20 | 1.215 | 1 | 2.855 | 0.41 | 0.80 |
| C4–N20 | 1.366 | 1 | 2.072 | 0.46 | 0.90 |
| C3–C9 | 1.215 | 1 | 2.800 | 0.77 | 0.45 |
| C5–C6 | 1.360 | 1 | 2.275 | 0.75 | 0.61 |
| C1–C2 | 1.385 | 1 | 2.174 | 0.78 | 0.61 |
| C4–C7 | 1.390 | 1 | 2.193 | 0.65 | 0.74 |
| C3–C7 | 1.401 | 1 | 2.060 | 0.78 | 0.62 |
| C1–C9 | 1.406 | 1 | 2.047 | 0.63 | 0.77 |
| C2–C4 | 1.421 | 1 | 2.059 | 0.70 | 0.72 |
| C5–C8 | 1.442 | 1 | 2.010 | 0.66 | 0.78 |
| C8–F18 | 1.327 | 1 | 1.887 | 0.44 | 0.89 |
| C8–S1 | 1.630 | 1 | 1.656 | 0.95 | 0.68 |
| C1–S2 | 1.726 | 1 | 1.455 | 0.85 | 0.88 |
| C7–S2 | 1.731 | 1 | 1.446 | 0.85 | 0.88 |
| Si1–F13 | 1.557 | 1 | 1.168 | 0.65 | 0.90 |
| Si2–F20 | 1.560 | 1 | 1.156 | 0.66 | 0.90 |
| Si2–F8 | 1.561 | 1 | 1.152 | 0.66 | 0.91 |
| Si2–F4 | 1.562 | 1 | 1.150 | 0.66 | 0.91 |
| Si1–F6 | 1.563 | 1 | 1.145 | 0.66 | 0.91 |
| Si3–F3 | 1.565 | 1 | 1.139 | 0.66 | 0.91 |
| Si1–F1 | 1.566 | 1 | 1.134 | 0.66 | 0.91 |
| Si3–F19 | 1.567 | 1 | 1.129 | 0.66 | 0.91 |
| Si1–F17 | 1.569 | 1 | 1.119 | 0.66 | 0.91 |
| Si3–F15 | 1.571 | 1 | 1.114 | 0.66 | 0.91 |
| Si2–F12 | 1.572 | 1 | 1.110 | 0.66 | 0.91 |
| C6–Se1 | 1.863 | 1 | 1.157 | 0.91 | 0.95 |
| C5–Se2 | 1.913 | 1 | 1.066 | 0.94 | 0.98 |
| Ge2–F16 | 1.714 | 1 | 1.085 | 0.82 | 0.89 |
| Ge2–F7 | 1.718 | 1 | 1.068 | 0.82 | 0.89 |
| Ge1–F9 | 1.719 | 1 | 1.074 | 0.83 | 0.89 |
| Ge2–F11 | 1.721 | 1 | 1.063 | 0.83 | 0.89 |
| Ge3–F5 | 1.731 | 1 | 1.038 | 0.83 | 0.90 |
| Ge3–F2 | 1.732 | 1 | 1.036 | 0.83 | 0.90 |
| Ge1–F14 | 1.737 | 1 | 1.020 | 0.83 | 0.90 |
| Ge1–F10 | 1.768 | 1 | 0.948 | 0.85 | 0.92 |
| Si3–N2 | 1.685 | 1 | 1.017 | 0.69 | 0.99 |
| Ge2–C2 | 1.894 | 1 | 0.988 | 0.93 | 0.97 |
| Ge1–C6 | 1.968 | 1 | 0.868 | 0.94 | 1.02 |
| Ge3–Se2 | 2.315 | 1 | 0.686 | 1.06 | 1.25 |
| Ge3–Se1 | 2.336 | 1 | 0.670 | 1.07 | 1.26 |
| Ge1–S1 | 2.567 | 1 | 0.382 | 1.13 | 1.44 |

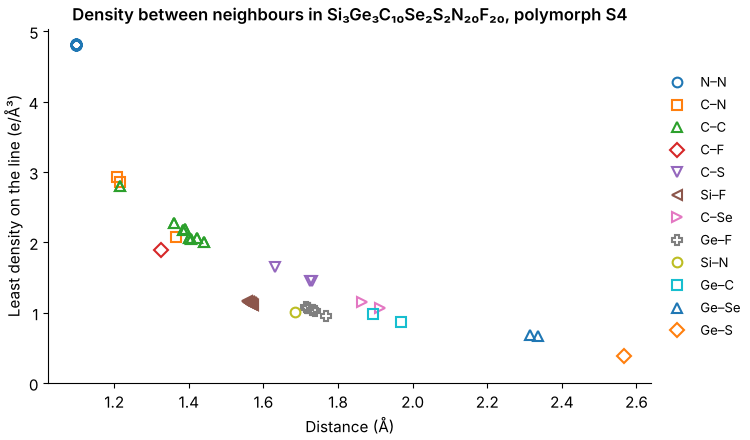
The least electron density on the straight line between each pair of neighbours, against their distance.

This is the density in e/Å³ along the densest contact of each pair of elements, against the share of the way from the first atom to the second.

| Share | N–N, 1.10 Å | C–N, 1.21 Å | C–C, 1.21 Å | C–F, 1.33 Å | C–S, 1.63 Å | Si–F, 1.56 Å | C–Se, 1.86 Å | Ge–F, 1.71 Å | Si–N, 1.69 Å | Ge–C, 1.89 Å | Ge–Se, 2.32 Å | Ge–S, 2.57 Å |
| --- | --- | --- | --- | --- | --- | --- | --- | --- | --- | --- | --- | --- |
| 0.15 | 23.8 | 17.6 | 17.1 | 12.1 | 5.97 | 39 | 3.6 | 65.5 | 32.1 | 54.3 | 31.1 | 21.5 |
| 0.20 | 9.45 | 6.54 | 6.34 | 4.12 | 2.86 | 17 | 2.01 | 32.5 | 12.7 | 23 | 9.76 | 5.95 |
| 0.25 | 6.05 | 3.68 | 3.58 | 2.28 | 2.31 | 6.97 | 1.71 | 13.9 | 4.83 | 8.78 | 3.25 | 1.9 |
| 0.30 | 5.25 | 3.02 | 2.92 | 1.91 | 2.13 | 3.01 | 1.53 | 5.87 | 2.07 | 3.59 | 1.41 | 0.824 |
| 0.35 | 5.03 | 2.94 | 2.81 | 1.9 | 1.99 | 1.6 | 1.38 | 2.71 | 1.21 | 1.79 | 0.882 | 0.506 |
| 0.40 | 4.92 | 3 | 2.81 | 2 | 1.87 | 1.2 | 1.25 | 1.52 | 1.02 | 1.19 | 0.724 | 0.405 |
| 0.45 | 4.84 | 3.09 | 2.83 | 2.19 | 1.76 | 1.21 | 1.17 | 1.13 | 1.06 | 1.01 | 0.688 | 0.382 |
| 0.50 | 4.82 | 3.21 | 2.82 | 2.49 | 1.69 | 1.42 | 1.16 | 1.1 | 1.21 | 0.992 | 0.702 | 0.417 |
| 0.55 | 4.84 | 3.36 | 2.82 | 2.92 | 1.66 | 1.8 | 1.21 | 1.29 | 1.44 | 1.05 | 0.766 | 0.504 |
| 0.60 | 4.92 | 3.52 | 2.81 | 3.56 | 1.66 | 2.38 | 1.36 | 1.69 | 1.76 | 1.16 | 0.879 | 0.65 |
| 0.65 | 5.03 | 3.7 | 2.81 | 4.5 | 1.73 | 3.24 | 1.8 | 2.35 | 2.15 | 1.33 | 1.06 | 0.858 |
| 0.70 | 5.25 | 3.95 | 2.92 | 5.8 | 2.16 | 4.51 | 3.23 | 3.41 | 2.65 | 1.52 | 1.45 | 1.11 |
| 0.75 | 6.04 | 4.46 | 3.57 | 7.45 | 4.17 | 6.31 | 7.94 | 5.03 | 3.23 | 1.73 | 2.74 | 1.38 |
| 0.80 | 9.47 | 6.57 | 6.33 | 9.47 | 11.8 | 8.64 | 22.8 | 7.33 | 3.9 | 2.04 | 8.18 | 1.83 |
| 0.85 | 23.8 | 16.3 | 17.1 | 14 | 36.6 | 11.8 | 61.6 | 10.3 | 5.88 | 3.51 | 30.3 | 5.29 |

The electron localisation function, ELF, is near 1 where electrons pair, 0.5 in a uniform gas, and near 0 between closed shells. It was found from the smooth valence orbitals on a grid of 40×50×120 points, so it is only qualitative near a nucleus, and means nothing inside the cores. These are its values along the same lines.

| Share | N–N | C–N | C–C | C–F | C–S | Si–F | C–Se | Ge–F | Si–N | Ge–C | Ge–Se | Ge–S |
| --- | --- | --- | --- | --- | --- | --- | --- | --- | --- | --- | --- | --- |
| 0.25 | 0.51 | 0.49 | 0.42 | 0.33 | 0.77 | 0.29 | 0.73 | 0.02 | 0.49 | 0.06 | 0.16 | 0.19 |
| 0.30 | 0.66 | 0.69 | 0.62 | 0.54 | 0.86 | 0.47 | 0.84 | 0.07 | 0.70 | 0.17 | 0.29 | 0.24 |
| 0.35 | 0.76 | 0.81 | 0.75 | 0.70 | 0.90 | 0.63 | 0.88 | 0.13 | 0.83 | 0.31 | 0.41 | 0.26 |
| 0.40 | 0.83 | 0.85 | 0.81 | 0.79 | 0.91 | 0.72 | 0.89 | 0.20 | 0.88 | 0.44 | 0.55 | 0.35 |
| 0.45 | 0.86 | 0.86 | 0.84 | 0.83 | 0.90 | 0.77 | 0.88 | 0.28 | 0.90 | 0.59 | 0.71 | 0.54 |
| 0.50 | 0.87 | 0.86 | 0.85 | 0.84 | 0.88 | 0.81 | 0.86 | 0.40 | 0.91 | 0.75 | 0.81 | 0.72 |
| 0.55 | 0.86 | 0.85 | 0.84 | 0.83 | 0.84 | 0.82 | 0.84 | 0.57 | 0.92 | 0.86 | 0.84 | 0.84 |
| 0.60 | 0.83 | 0.81 | 0.81 | 0.80 | 0.79 | 0.83 | 0.80 | 0.71 | 0.91 | 0.91 | 0.85 | 0.90 |
| 0.65 | 0.77 | 0.73 | 0.74 | 0.75 | 0.69 | 0.82 | 0.74 | 0.78 | 0.89 | 0.91 | 0.83 | 0.92 |
| 0.70 | 0.65 | 0.61 | 0.62 | 0.69 | 0.53 | 0.78 | 0.65 | 0.78 | 0.85 | 0.87 | 0.78 | 0.92 |
| 0.75 | 0.50 | 0.44 | 0.43 | 0.61 | 0.34 | 0.72 | 0.56 | 0.73 | 0.77 | 0.77 | 0.71 | 0.89 |

| Pair | Mean ELF where the density is least |
| --- | --- |
| N–N | 0.87 |
| C–N | 0.78 |
| C–C | 0.91 |
| C–F | 0.64 |
| C–S | 0.88 |
| Si–F | 0.75 |
| C–Se | 0.87 |
| Ge–F | 0.34 |
| Si–N | 0.89 |
| Ge–C | 0.70 |
| Ge–Se | 0.74 |
| Ge–S | 0.49 |

Only the outer shell of Si counts in this ELF, which raises it beside that element even where a bond is ionic. A high value there doesn't show covalent bonding.

Its maxima above 0.6 that lie over 0.45 Å from every nucleus mark bonding pairs, lone pairs, or the closed outer shell of an anion or a cation. One this close to a heavy atom can lie inside its core. In a void with almost no density the function is unreliable. This is the highest beside each site.

| Nearest site | ELF | Fractional position | Distance (Å) | Next nearest | Its distance (Å) |
| --- | --- | --- | --- | --- | --- |
| N5 | 1.00 | 0.575 0.000 0.492 | 2.13 | N11 | 2.26 |
| F12 | 1.00 | 0.525 0.900 0.475 | 2.44 | Se2 | 2.44 |
| N4 | 0.97 | 0.175 0.820 0.892 | 0.78 | N14 | 1.88 |
| N6 | 0.97 | 0.775 0.800 0.983 | 0.75 | N8 | 1.84 |
| N13 | 0.97 | 0.050 0.580 0.700 | 0.69 | N19 | 1.79 |
| N18 | 0.97 | 0.825 0.380 0.150 | 0.71 | N16 | 1.80 |
| N16 | 0.97 | 0.500 0.160 0.158 | 0.69 | N18 | 1.78 |
| N19 | 0.97 | 0.975 0.860 0.717 | 0.73 | N13 | 1.83 |
| N8 | 0.97 | 0.625 0.600 0.883 | 0.69 | N6 | 1.79 |
| N12 | 0.97 | 0.250 0.100 0.033 | 0.68 | N10 | 1.77 |
| N3 | 0.97 | 0.400 0.840 0.742 | 0.63 | N17 | 1.73 |
| N15 | 0.97 | 0.850 0.940 0.425 | 0.73 | N9 | 1.82 |
| N1 | 0.97 | 0.300 0.800 0.550 | 0.67 | N7 | 1.76 |
| N11 | 0.97 | 0.550 0.300 0.492 | 0.68 | N5 | 1.78 |
| N14 | 0.97 | 0.075 0.080 0.842 | 0.74 | N4 | 1.83 |
| N7 | 0.97 | 0.925 0.760 0.525 | 0.64 | N1 | 1.73 |
| N17 | 0.97 | 0.725 0.960 0.817 | 0.77 | N3 | 1.87 |
| N10 | 0.97 | 0.200 0.800 0.050 | 0.74 | N12 | 1.83 |
| N9 | 0.96 | 0.825 0.200 0.367 | 0.70 | N15 | 1.80 |
| S2 | 0.96 | 0.950 0.020 0.592 | 0.81 | C1 | 2.21 |
| Se2 | 0.95 | 0.325 0.820 0.408 | 0.92 | C5 | 2.28 |
| Se1 | 0.95 | 0.800 0.420 0.275 | 0.93 | C6 | 2.40 |
| S1 | 0.95 | 0.125 0.140 0.208 | 0.82 | C8 | 2.11 |
| C8 | 0.95 | 0.175 0.900 0.292 | 0.64 | C5 | 0.80 |
| C4 | 0.94 | 0.025 0.260 0.725 | 0.71 | C2 | 0.72 |
| C7 | 0.94 | 0.850 0.220 0.692 | 0.69 | C4 | 0.71 |
| C9 | 0.93 | 0.300 0.180 0.650 | 0.65 | C1 | 0.76 |
| C1 | 0.93 | 0.175 0.220 0.692 | 0.68 | C2 | 0.72 |
| C6 | 0.92 | 0.875 0.740 0.258 | 0.76 | Ge1 | 1.22 |
| C5 | 0.92 | 0.050 0.760 0.292 | 0.66 | C6 | 0.71 |
| N2 | 0.91 | 0.800 0.260 0.933 | 0.83 | Si3 | 0.87 |
| C2 | 0.91 | 0.200 0.300 0.750 | 0.73 | Ge2 | 1.20 |
| N20 | 0.91 | 0.725 0.320 0.767 | 0.67 | C10 | 1.61 |
| C10 | 0.88 | 0.875 0.320 0.808 | 0.66 | N20 | 0.69 |
| F18 | 0.88 | 0.400 0.120 0.292 | 0.59 | C8 | 1.61 |
| F9 | 0.86 | 0.875 0.840 0.117 | 0.55 | Ge1 | 2.01 |
| F2 | 0.86 | 0.050 0.480 0.475 | 0.53 | Ge3 | 1.97 |
| F5 | 0.86 | 0.275 0.340 0.325 | 0.54 | Ge3 | 2.02 |
| F14 | 0.86 | 0.650 0.980 0.233 | 0.59 | Ge1 | 2.02 |
| F11 | 0.86 | 0.600 0.480 0.733 | 0.55 | Ge2 | 1.99 |
| F13 | 0.86 | 0.500 0.620 0.075 | 0.54 | Si1 | 1.93 |
| F1 | 0.86 | 0.000 0.560 0.025 | 0.56 | Si1 | 1.95 |
| F16 | 0.86 | 0.250 0.560 0.850 | 0.53 | Ge2 | 2.02 |
| F6 | 0.86 | 0.200 0.300 0.108 | 0.55 | Si1 | 1.94 |
| F7 | 0.86 | 0.475 0.260 0.842 | 0.55 | Ge2 | 2.02 |
| F15 | 0.86 | 0.500 0.060 0.917 | 0.54 | Si3 | 1.90 |
| F4 | 0.86 | 0.575 0.780 0.633 | 0.55 | Si2 | 1.88 |
| F20 | 0.86 | 0.750 0.480 0.617 | 0.55 | Si2 | 1.92 |
| F19 | 0.86 | 0.950 0.200 0.025 | 0.54 | Si3 | 1.89 |
| F17 | 0.86 | 0.225 0.680 0.175 | 0.54 | Si1 | 1.92 |
| F8 | 0.86 | 0.325 0.460 0.617 | 0.53 | Si2 | 1.92 |
| F3 | 0.86 | 0.525 0.360 0.992 | 0.54 | Si3 | 1.98 |
| F10 | 0.86 | 0.525 0.600 0.183 | 0.54 | Ge1 | 2.01 |

VASP averages an electron's electrostatic energy in the smooth density over a small sphere round each nucleus. Between atoms of one element, a lower energy tends to bind the core electrons more tightly. It isn't a core level, which also feels exchange and correlation, and the true shape of the atom's own shells inside its sphere. So calculated core levels can split by more or less. These are VASP's values in eV, with the atoms in order of atomic number.

```
 average (electrostatic) potential at core
       1-122.5577       2-121.5831       3-121.5525       4-122.6663       5-122.6577
       6-122.5413       7-122.2002       8-124.6940       9-121.4615      10-123.6723
      11-128.4900      12-126.2492      13-127.7304      14-127.6166      15-128.4098
      16-127.3217      17-128.4925      18-127.3336      19-128.6688      20-127.4683
      21-128.4147      22-127.4430      23-127.8478      24-127.6346      25-128.6388
      26-127.6665      27-127.7296      28-127.6972      29-127.8330      30-126.8805
      31-122.9326      32-122.7952      33-122.8282      34-123.6444      35-122.7611
      36-122.8950      37-122.5734      38-123.6376      39-122.0075      40-121.7595
      41-122.5851      42-123.8415      43-122.8053      44-122.2581      45-122.8642
      46-122.3913      47-123.1072      48-124.7016      49-122.8754      50-123.6022
      51 -92.9547      52 -93.7043      53 -92.8229      54-144.4915      55-145.2323
      56 -39.9167      57 -40.1999      58 -40.4856      59 -63.0904      60 -62.8241
```

| Site | Energy at the core (eV) | Below the element's mean (eV) | Madelung potential of the Bader charges (V) | Of the nominal charges (V) |
| --- | --- | --- | --- | --- |
| Si1 | -92.955 | -0.21 | -35.15 | -77.69 |
| Si2 | -93.704 | +0.54 | -29.39 | -9.15 |
| Si3 | -92.823 | -0.34 | -35.41 | -120.37 |
| Ge1 | -39.917 | -0.28 | -22.24 | +16.92 |
| Ge2 | -40.200 | 0.00 | -19.64 | -32.00 |
| Ge3 | -40.486 | +0.28 | -14.24 | +44.82 |
| C1 | -122.558 | 0.00 | +7.23 | +87.33 |
| C2 | -121.583 | -0.98 | +11.25 | +60.90 |
| C3 | -121.552 | -1.01 | +2.91 | +76.11 |
| C4 | -122.666 | +0.11 | -6.47 | +42.80 |
| C5 | -122.658 | +0.10 | -0.03 | +97.87 |
| C6 | -122.541 | -0.02 | +7.63 | +88.07 |
| C7 | -122.200 | -0.36 | +7.23 | +81.77 |
| C8 | -124.694 | +2.14 | -5.97 | +61.94 |
| C9 | -121.462 | -1.10 | +3.30 | +78.11 |
| C10 | -123.672 | +1.11 | -28.68 | -92.85 |
| Se1 | -63.090 | +0.13 | +0.28 | +52.63 |
| Se2 | -62.824 | -0.13 | +1.40 | +59.40 |
| S1 | -144.492 | -0.37 | -2.54 | +19.95 |
| S2 | -145.232 | +0.37 | +0.82 | +62.15 |
| N1 | -128.490 | +0.71 | +2.60 | +29.84 |
| N2 | -126.249 | -1.53 | +27.36 | -14.96 |
| N3 | -127.730 | -0.05 | +0.40 | -38.29 |
| N4 | -127.617 | -0.16 | -2.60 | -93.75 |
| N5 | -128.410 | +0.63 | +0.29 | +40.27 |
| N6 | -127.322 | -0.46 | -4.96 | -97.85 |
| N7 | -128.493 | +0.71 | +2.56 | +30.75 |
| N8 | -127.334 | -0.44 | -2.93 | -92.03 |
| N9 | -128.669 | +0.89 | -0.91 | +44.41 |
| N10 | -127.468 | -0.31 | -3.59 | -71.54 |
| N11 | -128.415 | +0.64 | +1.07 | +42.86 |
| N12 | -127.443 | -0.34 | -4.17 | -75.96 |
| N13 | -127.848 | +0.07 | +0.94 | -14.61 |
| N14 | -127.635 | -0.14 | -0.74 | -74.63 |
| N15 | -128.639 | +0.86 | +0.08 | +46.75 |
| N16 | -127.666 | -0.11 | -4.22 | -20.45 |
| N17 | -127.730 | -0.05 | -0.13 | -51.62 |
| N18 | -127.697 | -0.08 | -2.93 | -18.48 |
| N19 | -127.833 | +0.05 | +0.58 | -22.87 |
| N20 | -126.880 | -0.90 | +23.83 | +65.14 |
| F1 | -122.933 | -0.01 | +12.13 | -46.44 |
| F2 | -122.795 | -0.15 | +10.32 | +63.56 |
| F3 | -122.828 | -0.12 | +11.33 | -60.23 |
| F4 | -123.644 | +0.70 | +18.25 | +37.19 |
| F5 | -122.761 | -0.18 | +8.07 | +69.83 |
| F6 | -122.895 | -0.05 | +12.01 | -12.51 |
| F7 | -122.573 | -0.37 | +11.09 | -27.19 |
| F8 | -123.638 | +0.69 | +18.13 | +58.07 |
| F9 | -122.007 | -0.94 | +7.19 | -4.49 |
| F10 | -121.760 | -1.18 | +8.30 | +46.45 |
| F11 | -122.585 | -0.36 | +12.02 | +10.29 |
| F12 | -123.841 | +0.90 | +17.57 | +60.50 |
| F13 | -122.805 | -0.14 | +11.42 | -40.50 |
| F14 | -122.258 | -0.69 | +8.06 | +57.54 |
| F15 | -122.864 | -0.08 | +12.62 | -73.84 |
| F16 | -122.391 | -0.55 | +10.01 | -34.53 |
| F17 | -123.107 | +0.16 | +13.33 | +24.71 |
| F18 | -124.702 | +1.76 | +2.66 | +83.73 |
| F19 | -122.875 | -0.07 | +11.69 | -58.31 |
| F20 | -123.602 | +0.66 | +17.99 | +54.69 |

The Madelung potentials are Ewald sums over point charges at the other nuclei. A higher one binds electrons more tightly, but it leaves out the atom's own charge and the shapes of its neighbours, so it need not follow small shifts. Their energy, E = ½ Σ qV, is -6.56 eV per atom with the Bader charges and 27.90 with the nominal ones.

Maxima of the density away from the nuclei hold 0.020 electrons per atom, which are counted for no atom.

## Local structure and the atoms' vibrations of polymorph S4

The phonons here are calculated in the learned interatomic potential that was used for the structure search.

Total scattering and X-ray absorption fine structure see distances between atoms, blurred by vibration. Neighbours tend to move together, so the blur is less than their separate motions would give. For two atoms joined by the unit vector d, the mean square relative displacement is σ² = d·U₁·d + d·U₂·d − 2⟨(d·u₁)(d·u₂)⟩, where U is an atom's own mean square displacement and the last term is summed over all the phonons with their phases.

### Polymorph S4

The phonons are the learned potential's, from a supercell of 2520 atoms and a mesh of 10×8×4 wave vectors. Distances are those of its static structure, with no thermal expansion.

#### Near contacts

Each row is a set of contacts that symmetry makes equal, in the first shell of its two elements. Two elements are listed if their shortest distance is within 1.25 times the larger of their nearest-neighbour distances. A shell ends at the widest gap in their distances that begins within 1.35 times the shortest. σ² is in Å². The last column is the share of the two atoms' separate motion at 300 K that their moving together removes.

| Pair | Length (Å) | In the primitive cell | σ² at 20 K | σ² at 100 K | σ² at 200 K | σ² at 300 K | σ² at 450 K | σ² at 600 K | Correlation |
| --- | --- | --- | --- | --- | --- | --- | --- | --- | --- |
| C–C | 1.218 | 1 | 0.0013 | 0.0013 | 0.0013 | 0.0013 | 0.0013 | 0.0014 | 92% |
| C–C | 1.357 | 1 | 0.0019 | 0.0019 | 0.0019 | 0.0019 | 0.0020 | 0.0020 | 99% |
| C–C | 1.386 | 1 | 0.0020 | 0.0020 | 0.0020 | 0.0020 | 0.0021 | 0.0022 | 98% |
| C–C | 1.386 | 1 | 0.0020 | 0.0020 | 0.0020 | 0.0020 | 0.0021 | 0.0022 | 97% |
| C–C | 1.407 | 1 | 0.0019 | 0.0019 | 0.0020 | 0.0020 | 0.0021 | 0.0023 | 89% |
| C–C | 1.411 | 1 | 0.0019 | 0.0019 | 0.0020 | 0.0020 | 0.0021 | 0.0023 | 90% |
| C–C | 1.416 | 1 | 0.0021 | 0.0021 | 0.0021 | 0.0022 | 0.0023 | 0.0024 | 91% |
| C–C | 1.460 | 1 | 0.0023 | 0.0023 | 0.0024 | 0.0024 | 0.0026 | 0.0028 | 98% |
| C–N | 1.208 | 1 | 0.0013 | 0.0013 | 0.0013 | 0.0014 | 0.0014 | 0.0014 | 99% |
| C–N | 1.217 | 1 | 0.0014 | 0.0014 | 0.0014 | 0.0014 | 0.0015 | 0.0015 | 99% |
| C–N | 1.379 | 1 | 0.0020 | 0.0020 | 0.0020 | 0.0020 | 0.0022 | 0.0023 | 97% |
| C–F | 1.321 | 1 | 0.0019 | 0.0019 | 0.0020 | 0.0020 | 0.0021 | 0.0023 | 99% |
| C–S | 1.619 | 1 | 0.0017 | 0.0017 | 0.0018 | 0.0018 | 0.0020 | 0.0022 | 99% |
| C–S | 1.725 | 1 | 0.0021 | 0.0022 | 0.0022 | 0.0023 | 0.0026 | 0.0030 | 95% |
| C–S | 1.728 | 1 | 0.0021 | 0.0021 | 0.0022 | 0.0023 | 0.0026 | 0.0029 | 96% |
| Ge–C | 1.892 | 1 | 0.0019 | 0.0019 | 0.0021 | 0.0023 | 0.0027 | 0.0032 | 97% |
| Ge–C | 1.948 | 1 | 0.0022 | 0.0022 | 0.0024 | 0.0027 | 0.0033 | 0.0040 | 98% |
| C–Se | 1.883 | 1 | 0.0021 | 0.0021 | 0.0023 | 0.0025 | 0.0030 | 0.0036 | 98% |
| C–Se | 1.910 | 1 | 0.0021 | 0.0021 | 0.0023 | 0.0025 | 0.0030 | 0.0036 | 98% |
| N–N | 1.097 | 1 | 0.0010 | 0.0010 | 0.0010 | 0.0010 | 0.0010 | 0.0010 | 100% |
| N–N | 1.098 | 1 | 0.0010 | 0.0010 | 0.0010 | 0.0010 | 0.0010 | 0.0010 | 100% |
| N–N | 1.098 | 1 | 0.0010 | 0.0010 | 0.0010 | 0.0010 | 0.0010 | 0.0010 | 100% |
| N–N | 1.098 | 1 | 0.0010 | 0.0010 | 0.0010 | 0.0010 | 0.0010 | 0.0010 | 100% |
| N–N | 1.098 | 1 | 0.0010 | 0.0010 | 0.0010 | 0.0010 | 0.0010 | 0.0010 | 100% |
| N–N | 1.098 | 1 | 0.0010 | 0.0010 | 0.0010 | 0.0010 | 0.0010 | 0.0010 | 100% |
| N–N | 1.098 | 1 | 0.0010 | 0.0010 | 0.0010 | 0.0010 | 0.0010 | 0.0010 | 100% |
| N–N | 1.098 | 1 | 0.0010 | 0.0010 | 0.0010 | 0.0010 | 0.0010 | 0.0010 | 100% |
| N–N | 1.098 | 1 | 0.0010 | 0.0010 | 0.0010 | 0.0010 | 0.0010 | 0.0010 | 100% |
| Si–N | 1.682 | 1 | 0.0019 | 0.0019 | 0.0019 | 0.0020 | 0.0022 | 0.0026 | 99% |
| Si–F | 1.548 | 1 | 0.0015 | 0.0015 | 0.0015 | 0.0015 | 0.0016 | 0.0018 | 99% |
| Si–F | 1.551 | 1 | 0.0015 | 0.0015 | 0.0015 | 0.0015 | 0.0017 | 0.0018 | 99% |
| Si–F | 1.551 | 1 | 0.0015 | 0.0015 | 0.0015 | 0.0015 | 0.0017 | 0.0018 | 99% |
| Si–F | 1.553 | 1 | 0.0015 | 0.0015 | 0.0015 | 0.0016 | 0.0017 | 0.0019 | 99% |
| Si–F | 1.553 | 1 | 0.0015 | 0.0015 | 0.0015 | 0.0016 | 0.0017 | 0.0019 | 99% |
| Si–F | 1.555 | 1 | 0.0015 | 0.0015 | 0.0015 | 0.0016 | 0.0017 | 0.0019 | 99% |
| Si–F | 1.555 | 1 | 0.0015 | 0.0015 | 0.0015 | 0.0016 | 0.0017 | 0.0019 | 99% |
| Si–F | 1.557 | 1 | 0.0015 | 0.0015 | 0.0015 | 0.0016 | 0.0017 | 0.0019 | 99% |
| Si–F | 1.559 | 1 | 0.0015 | 0.0015 | 0.0015 | 0.0016 | 0.0017 | 0.0019 | 99% |
| Si–F | 1.560 | 1 | 0.0015 | 0.0015 | 0.0016 | 0.0016 | 0.0017 | 0.0019 | 99% |
| Si–F | 1.561 | 1 | 0.0016 | 0.0016 | 0.0016 | 0.0016 | 0.0017 | 0.0020 | 99% |
| Ge–F | 1.695 | 1 | 0.0015 | 0.0015 | 0.0015 | 0.0016 | 0.0018 | 0.0021 | 99% |
| Ge–F | 1.697 | 1 | 0.0015 | 0.0015 | 0.0015 | 0.0016 | 0.0019 | 0.0022 | 99% |
| Ge–F | 1.699 | 1 | 0.0015 | 0.0015 | 0.0015 | 0.0016 | 0.0018 | 0.0022 | 99% |
| Ge–F | 1.699 | 1 | 0.0015 | 0.0015 | 0.0015 | 0.0016 | 0.0019 | 0.0022 | 99% |
| Ge–F | 1.713 | 1 | 0.0016 | 0.0016 | 0.0016 | 0.0017 | 0.0019 | 0.0023 | 99% |
| Ge–F | 1.713 | 1 | 0.0016 | 0.0016 | 0.0016 | 0.0017 | 0.0020 | 0.0023 | 99% |
| Ge–F | 1.715 | 1 | 0.0016 | 0.0016 | 0.0016 | 0.0017 | 0.0020 | 0.0023 | 99% |
| Ge–F | 1.739 | 1 | 0.0017 | 0.0017 | 0.0018 | 0.0019 | 0.0023 | 0.0027 | 99% |
| Ge–Se | 2.299 | 1 | 0.0014 | 0.0014 | 0.0017 | 0.0022 | 0.0031 | 0.0039 | 98% |
| Ge–Se | 2.311 | 1 | 0.0014 | 0.0015 | 0.0018 | 0.0023 | 0.0032 | 0.0041 | 98% |

Where a shell is narrow, a measurement sees its thermal σ² and the static variance of its lengths added together. By kind, and split at any gap of over 0.2 Å, these are:

| Pair | Contacts in the primitive cell | Mean length (Å) | Static variance (Å²) | Thermal σ² at 20 K (Å²) | At 300 K | Range of lengths (Å) | Range of σ² at 300 K |
| --- | --- | --- | --- | --- | --- | --- | --- |
| C–C | 8 | 1.380 | 0.0045 | 0.0019 | 0.0020 | 1.218 to 1.460 | 0.0013 to 0.0024 |
| C–N | 3 | 1.268 | 0.0062 | 0.0016 | 0.0016 | 1.208 to 1.379 | 0.0014 to 0.0020 |
| C–F | 1 | 1.321 | 0.0000 | 0.0019 | 0.0020 | 1.321 to 1.321 | 0.0020 to 0.0020 |
| C–S | 3 | 1.691 | 0.0026 | 0.0020 | 0.0021 | 1.619 to 1.728 | 0.0018 to 0.0023 |
| Ge–C | 2 | 1.920 | 0.0008 | 0.0020 | 0.0025 | 1.892 to 1.948 | 0.0023 to 0.0027 |
| C–Se | 2 | 1.897 | 0.0002 | 0.0021 | 0.0025 | 1.883 to 1.910 | 0.0025 to 0.0025 |
| N–N | 9 | 1.098 | 0.0000 | 0.0010 | 0.0010 | 1.097 to 1.098 | 0.0010 to 0.0010 |
| Si–N | 1 | 1.682 | 0.0000 | 0.0019 | 0.0020 | 1.682 to 1.682 | 0.0020 to 0.0020 |
| Si–F | 11 | 1.555 | 0.0000 | 0.0015 | 0.0016 | 1.548 to 1.561 | 0.0015 to 0.0016 |
| Ge–F | 8 | 1.709 | 0.0002 | 0.0016 | 0.0017 | 1.695 to 1.739 | 0.0016 to 0.0019 |
| Ge–Se | 2 | 2.305 | 0.0000 | 0.0014 | 0.0023 | 2.299 to 2.311 | 0.0022 to 0.0023 |

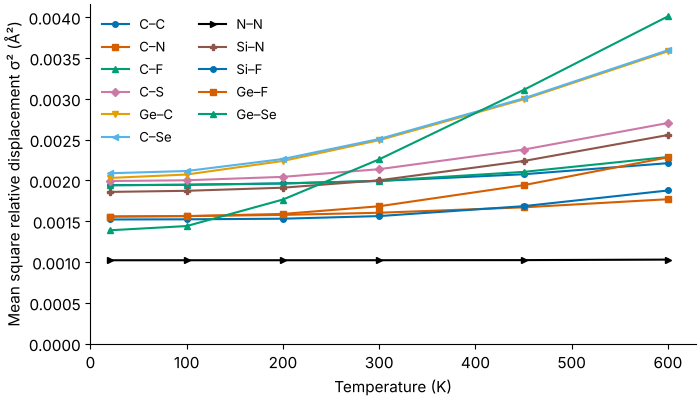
The mean σ² of each kind of near contact in S4. A stiff bond has a small value that rises slowly.

#### Pair distribution

Every pair within 13.5 Å adds a Gaussian of variance σ² at its distance. With ρᵢⱼ(r) the pairs of two elements per Å and per atom, each counted from both of its atoms, ρ the atoms per Å³ and w an element's weight, G(r) = Σ wᵢ·wⱼ·ρᵢⱼ(r)/(⟨w⟩²·r) − 4πr·ρ. Here ρ = 1/17.956. For X-rays w is taken as the atomic number, and for neutrons it is the natural element's scattering length in pymatgen's table. At 300 K, in 1/Å²:

| r (Å) | X-rays | neutrons |
| --- | --- | --- |
| 1.20 | −0.51 | 0.15 |
| 1.30 | −0.69 | −0.43 |
| 1.40 | −0.45 | 0.40 |
| 1.50 | 0.17 | −0.36 |
| 1.60 | 0.69 | −0.36 |
| 1.70 | 3.17 | 0.43 |
| 1.80 | −0.58 | −0.93 |
| 1.90 | −0.35 | −0.71 |
| 2.00 | −1.12 | −1.15 |
| 2.10 | −1.39 | −1.32 |
| 2.20 | −1.19 | −1.28 |
| 2.30 | 1.16 | −0.70 |
| 2.40 | −0.65 | −0.34 |
| 2.50 | −0.15 | 0.07 |
| 2.60 | 0.06 | 0.12 |
| 2.70 | −0.30 | −0.15 |
| 2.80 | 0.01 | 0.04 |
| 2.90 | 0.39 | 0.45 |
| 3.00 | 0.11 | 0.44 |
| 3.10 | 0.18 | 0.43 |
| 3.20 | 0.48 | 0.48 |
| 3.30 | 0.29 | 0.50 |
| 3.40 | 0.13 | 0.49 |
| 3.50 | −0.05 | 0.47 |
| 3.60 | 0.25 | 0.46 |
| 3.70 | −0.10 | 0.29 |
| 3.80 | −0.40 | 0.13 |
| 3.90 | −0.29 | 0.20 |
| 4.00 | −0.31 | 0.11 |
| 4.10 | −0.25 | 0.03 |
| 4.20 | −0.12 | 0.02 |
| 4.30 | 0.15 | 0.04 |
| 4.40 | 0.60 | 0.06 |
| 4.50 | 0.21 | −0.04 |
| 4.60 | −0.03 | −0.08 |
| 4.70 | 0.26 | 0.01 |
| 4.80 | 0.32 | 0.05 |
| 4.90 | 0.35 | 0.04 |
| 5.00 | 0.13 | −0.01 |
| 5.10 | −0.13 | 0.02 |
| 5.20 | −0.09 | 0.03 |
| 5.30 | −0.02 | 0.07 |
| 5.40 | 0.01 | 0.07 |
| 5.50 | 0.03 | 0.09 |
| 5.60 | 0.12 | 0.12 |
| 5.70 | 0.24 | 0.14 |
| 5.80 | 0.19 | 0.12 |
| 5.90 | 0.08 | 0.13 |
| 6.00 | 0.08 | 0.15 |
| 6.10 | 0.09 | 0.14 |
| 6.20 | 0.11 | 0.12 |
| 6.30 | 0.17 | 0.14 |
| 6.40 | 0.21 | 0.20 |
| 6.50 | 0.20 | 0.22 |
| 6.60 | 0.07 | 0.09 |
| 6.70 | −0.03 | 0.02 |
| 6.80 | −0.11 | −0.03 |
| 6.90 | −0.19 | −0.08 |
| 7.00 | −0.26 | −0.10 |
| 7.10 | −0.31 | −0.09 |
| 7.20 | −0.35 | −0.10 |
| 7.30 | −0.36 | −0.12 |
| 7.40 | −0.33 | −0.12 |
| 7.50 | −0.28 | −0.11 |
| 7.60 | −0.24 | −0.09 |
| 7.70 | −0.19 | −0.07 |
| 7.80 | −0.13 | −0.02 |
| 7.90 | −0.07 | 0.02 |
| 8.00 | −0.04 | 0.02 |

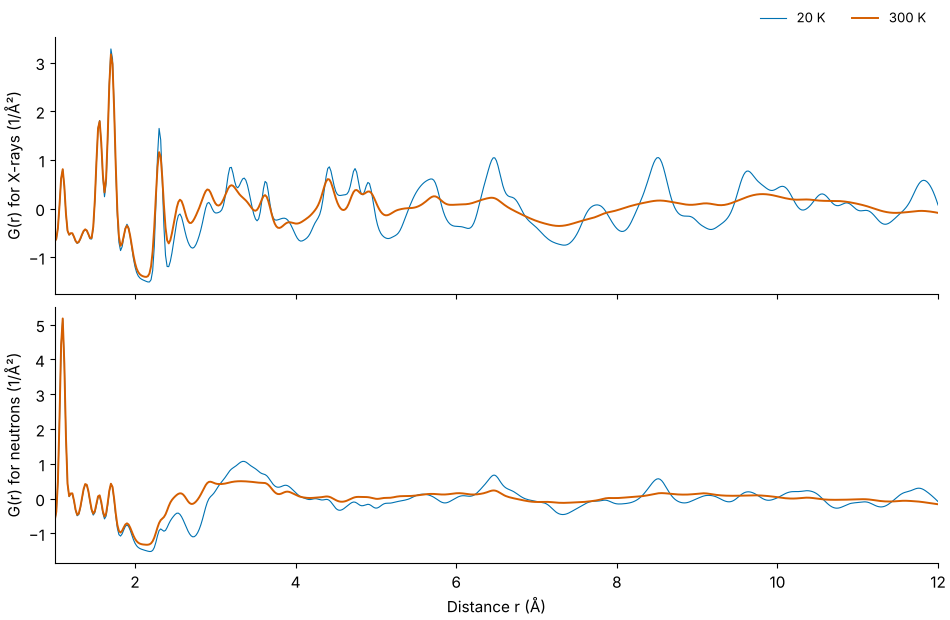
The reduced pair distribution function of S4 at 20 and 300 K, weighted for X-rays and for neutrons. The peaks' widths come from harmonic vibration alone, with no instrument's blur.

#### Kinetic energies and isotopes

An atom's kinetic energy K is half of its share of every mode's energy, and its mean force constant is its mass times its mean square angular frequency. K exceeds the classical 3kT/2 by an amount that, when hot, goes as the force constant over the mass, so among one element's sites the stiffest draws the heavy isotopes most. Modes too soft to count elsewhere are given their classical energy here. For a nominal isotope one unit heavier than the element's mean mass m, whether or not it has one, ln β = (K/kT − 3/2)/(m + 1), to first order in the mass. For the first site below at 300 K that is (84.615/25.852 − 1.5)/(12.01 + 1) = 136.27×10⁻³. Between two phases at equilibrium the difference of their 1000 ln β is the vibrational part of the fractionation, per thousand. In the heaviest elements the nucleus's size matters more.

| Element | Atoms | Nearest neighbour (Å) | K at 20 K (meV) | K at 300 K | K at 600 K | Force constant (N/m) | 1000 ln β at 300 K | At 600 K |
| --- | --- | --- | --- | --- | --- | --- | --- | --- |
| C | 1 | 1.386 | 77.276 | 84.615 | 106.879 | 637 | 136.27 | 43.59 |
| C | 1 | 1.386 | 78.391 | 85.683 | 107.607 | 652 | 139.45 | 44.67 |
| C | 1 | 1.218 | 70.450 | 81.627 | 107.962 | 755 | 127.39 | 45.20 |
| C | 1 | 1.379 | 84.595 | 91.187 | 111.793 | 755 | 155.81 | 50.89 |
| C | 1 | 1.357 | 74.836 | 82.350 | 105.285 | 601 | 129.54 | 41.22 |
| C | 1 | 1.357 | 69.980 | 77.659 | 101.807 | 519 | 115.59 | 36.05 |
| C | 1 | 1.386 | 77.770 | 85.324 | 107.426 | 650 | 138.38 | 44.40 |
| C | 1 | 1.321 | 78.938 | 85.789 | 107.337 | 638 | 139.77 | 44.27 |
| C | 1 | 1.218 | 70.019 | 81.428 | 107.853 | 753 | 126.80 | 45.04 |
| C | 1 | 1.208 | 82.515 | 91.907 | 116.033 | 980 | 157.95 | 57.20 |
| N | 1 | 1.097 | 43.414 | 69.502 | 101.819 | 776 | 79.19 | 31.27 |
| N | 1 | 1.208 | 61.095 | 74.728 | 101.894 | 664 | 92.67 | 31.37 |
| N | 1 | 1.098 | 41.627 | 69.114 | 101.540 | 766 | 78.19 | 30.91 |
| N | 1 | 1.098 | 41.815 | 69.102 | 101.522 | 766 | 78.16 | 30.89 |
| N | 1 | 1.098 | 41.495 | 69.113 | 101.553 | 767 | 78.19 | 30.93 |
| N | 1 | 1.098 | 40.943 | 69.016 | 101.484 | 765 | 77.94 | 30.84 |
| N | 1 | 1.097 | 43.531 | 69.516 | 101.823 | 776 | 79.23 | 31.27 |
| N | 1 | 1.098 | 41.186 | 69.063 | 101.516 | 766 | 78.06 | 30.88 |
| N | 1 | 1.098 | 42.775 | 69.322 | 101.675 | 770 | 78.73 | 31.08 |
| N | 1 | 1.098 | 43.101 | 69.458 | 101.780 | 774 | 79.08 | 31.22 |
| N | 1 | 1.098 | 42.030 | 69.240 | 101.634 | 770 | 78.52 | 31.03 |
| N | 1 | 1.098 | 42.442 | 69.270 | 101.657 | 771 | 78.60 | 31.06 |
| N | 1 | 1.098 | 42.665 | 69.297 | 101.640 | 769 | 78.66 | 31.04 |
| N | 1 | 1.098 | 42.210 | 69.201 | 101.581 | 767 | 78.42 | 30.96 |
| N | 1 | 1.098 | 41.419 | 69.063 | 101.515 | 766 | 78.06 | 30.88 |
| N | 1 | 1.098 | 41.853 | 69.132 | 101.543 | 766 | 78.24 | 30.91 |
| N | 1 | 1.098 | 41.887 | 69.136 | 101.549 | 767 | 78.25 | 30.92 |
| N | 1 | 1.098 | 42.664 | 69.263 | 101.618 | 768 | 78.58 | 31.01 |
| N | 1 | 1.098 | 42.081 | 69.160 | 101.558 | 767 | 78.31 | 30.93 |
| N | 1 | 1.217 | 63.697 | 76.351 | 102.960 | 689 | 96.85 | 32.74 |
| F | 1 | 1.555 | 31.632 | 52.231 | 85.404 | 253 | 26.02 | 7.59 |
| F | 1 | 1.715 | 27.952 | 48.780 | 83.102 | 174 | 19.35 | 5.36 |
| F | 1 | 1.555 | 31.617 | 52.067 | 85.309 | 250 | 25.70 | 7.50 |
| F | 1 | 1.553 | 31.680 | 52.282 | 85.443 | 255 | 26.12 | 7.63 |
| F | 1 | 1.713 | 27.710 | 48.783 | 83.111 | 174 | 19.35 | 5.37 |
| F | 1 | 1.553 | 31.377 | 52.257 | 85.434 | 254 | 26.07 | 7.62 |
| F | 1 | 1.699 | 29.903 | 49.791 | 83.697 | 193 | 21.30 | 5.94 |
| F | 1 | 1.551 | 31.967 | 52.394 | 85.519 | 257 | 26.34 | 7.70 |
| F | 1 | 1.697 | 29.639 | 49.821 | 83.721 | 194 | 21.36 | 5.96 |
| F | 1 | 1.739 | 29.191 | 48.808 | 83.035 | 171 | 19.40 | 5.30 |
| F | 1 | 1.699 | 29.392 | 49.615 | 83.601 | 190 | 20.96 | 5.85 |
| F | 1 | 1.560 | 31.758 | 51.988 | 85.219 | 246 | 25.55 | 7.41 |
| F | 1 | 1.548 | 31.941 | 52.547 | 85.636 | 261 | 26.63 | 7.81 |
| F | 1 | 1.713 | 28.977 | 49.241 | 83.350 | 182 | 20.24 | 5.60 |
| F | 1 | 1.561 | 31.196 | 51.855 | 85.156 | 245 | 25.29 | 7.35 |
| F | 1 | 1.695 | 29.903 | 49.985 | 83.823 | 197 | 21.68 | 6.06 |
| F | 1 | 1.559 | 31.642 | 52.035 | 85.257 | 248 | 25.64 | 7.45 |
| F | 1 | 1.321 | 34.161 | 52.918 | 85.894 | 272 | 27.35 | 8.06 |
| F | 1 | 1.557 | 31.717 | 52.075 | 85.300 | 250 | 25.72 | 7.49 |
| F | 1 | 1.551 | 32.051 | 52.429 | 85.540 | 258 | 26.40 | 7.72 |
| Si | 1 | 1.548 | 57.543 | 70.547 | 96.878 | 940 | 42.25 | 12.85 |
| Si | 1 | 1.551 | 57.382 | 70.412 | 96.786 | 935 | 42.07 | 12.79 |
| Si | 1 | 1.555 | 55.589 | 68.352 | 95.328 | 859 | 39.33 | 11.82 |
| S | 1 | 1.619 | 24.649 | 47.375 | 82.480 | 267 | 10.06 | 2.88 |
| S | 1 | 1.725 | 30.872 | 49.835 | 83.697 | 326 | 12.94 | 3.59 |
| Ge | 1 | 1.697 | 25.247 | 47.520 | 82.397 | 581 | 4.59 | 1.27 |
| Ge | 1 | 1.695 | 26.665 | 48.513 | 82.993 | 655 | 5.11 | 1.43 |
| Ge | 1 | 1.713 | 23.913 | 46.241 | 81.612 | 483 | 3.92 | 1.07 |
| Se | 1 | 1.883 | 15.205 | 41.887 | 79.184 | 208 | 1.50 | 0.39 |
| Se | 1 | 1.910 | 15.430 | 41.934 | 79.204 | 210 | 1.53 | 0.40 |

### Limits

As a test, six supercells were drawn from the harmonic phonons' own distribution of displacements, with zero-point motion. This is the rms force that the harmonic constants miss in them, as a share of the whole, at the first of 100, 300 and 600 K where it passes 40%. The test's supercell is smaller than the phonons', and has harmonic constants of its own. A large share need not shift an element's mean frequency much.

| T (K) | All atoms of S4 | C | N | F | Si | S | Ge | Se |
| --- | --- | --- | --- | --- | --- | --- | --- | --- |
| 100 | 94% | 19% | 100% | 39% | 25% | 26% | 24% | 22% |

The motion is harmonic, so the peaks are symmetric. These values have no error bar of their own. For these phonons DFT's structure of S4 was relaxed afresh in the learned potential, which changed it by 5.4% in volume and up to 0.23 Å in an atom's place. The phonons are those of the result, which can differ from the search's structure too. With the force constants interpolated between the supercell's own wave vectors, S4 has imaginary modes down to 0.41i THz, which are left out of any sum that meets them. At q = (1/2, 1/2, 0) in the conventional cell's reciprocal axes, interpolation gives 0.41i THz, and a supercell that holds that wave vector gives 0.38i THz. So the structure may distort when cold, and values that hang on the lowest modes are unsure. In S4 94% of the rms force at 100 K isn't harmonic, so its values at that temperature and above are rough. No separate long-range electric term is added to the phonons, so the splitting of longitudinal from transverse optical modes is missing at Γ and rough near it.

Relaxed in the learned potential, S4 has the same structure as S7, with no atom over 0.01 Å from its counterpart. So these values are that one structure's, and can't tell those polymorphs apart.

## Optical properties of Si3Ge3C10Se2S2N20F20 in polymorph S4

It is one ordered structure, in space group P1.

#### Set-up

The cell has 60 atoms, and these vectors in Å, which fix the axes x, y and z and all fractional coordinates: a₁ = (6.4703, -0.0153, -0.0030); a₂ = (-1.8487, 8.1833, 0.0200); a₃ = (-0.7845, -0.8677, 19.3120). The ground state is that of r²SCAN+rVV10 in VASP, at 600 eV on a 3×2×1 mesh, with 358 valence electrons.

```
       N       E                     dE             d eps       ncg     rms          rms(c)
DAV:   1    -0.512742220377E+03   -0.51274E+03   -0.97022E+00  2824   0.210E+01    0.440E+00
DAV:   2    -0.512691461551E+03    0.50759E-01   -0.76949E-01  2992   0.509E+00    0.351E+00
DAV:   3    -0.512682954862E+03    0.85067E-02   -0.21246E-01  3080   0.289E+00    0.117E+00
DAV:   4    -0.512681283645E+03    0.16712E-02   -0.43508E-02  3016   0.161E+00    0.372E-01
DAV:   5    -0.512681055864E+03    0.22778E-03   -0.72413E-03  3088   0.457E-01    0.142E-01
DAV:   6    -0.512680798989E+03    0.25688E-03   -0.10586E-03  3088   0.277E-01    0.865E-02
DAV:   7    -0.512680704396E+03    0.94593E-04   -0.39204E-04  3096   0.109E-01    0.587E-02
DAV:   8    -0.512680610393E+03    0.94004E-04   -0.18389E-04  2744   0.118E-01    0.317E-02
DAV:   9    -0.512680595055E+03    0.15338E-04   -0.12650E-04  2608   0.510E-02
   1 F= -.51268060E+03 E0= -.51268060E+03  d E =-.105999E-21
```

Its density was then held while many empty bands were found on other meshes. ε₂ is the sum of the squared dipoles of all the vertical transitions at each energy, broadened by Gaussians of 0.1 eV, since tetrahedra need too much memory in so large a cell. This treats electrons and holes as independent, so it has no excitons, no local fields and no transitions that need a phonon. These are the optical run's main settings.

```
ENCUT = 600
NBANDS = 465
ISMEAR = 0
SIGMA = 0.1
METAGGA = R2SCAN
LUSE_VDW = True
BPARAM = 11.95
CPARAM = 0.0093
ICHARG = 11
LOPTICS = True
OMEGAMAX = 120
NEDOS = 12001
CSHIFT = 1e-06
```

#### Convergence

Both meshes are moved off Γ by half a step, along each axis that has more than one point. A point that lies right on a light band's edge gives that edge too much weight. Here the edge isn't at Γ, so the mesh whose least direct gap is nearer the true one may overshoot, and the other fall short.

On the 3×2×1 mesh VASP's real part begins with the static tensor:

```
  frequency dependent      REAL DIELECTRIC FUNCTION (independent particle, no local field effects) density-density
     E(ev)        X           Y           Z
    0.000000    6.870808    2.734183    2.605532
```

On the 4×3×2 mesh VASP's real part begins with the static tensor:

```
  frequency dependent      REAL DIELECTRIC FUNCTION (independent particle, no local field effects) density-density
     E(ev)        X           Y           Z
    0.000000    3.116122    2.743314    2.591192
```

| Mesh | Distinct points | Bands | Complete to (eV) | Least direct gap (eV) | ε₁(0) along x | Along y | Along z | Mean |
| --- | --- | --- | --- | --- | --- | --- | --- | --- |
| 3×2×1 | 3 | 480 | 25.13 | 0.857 | 6.864 | 2.734 | 2.606 | 4.068 |
| 4×3×2 | 12 | 480 | 25.45 | 1.197 | 3.114 | 2.742 | 2.591 | 2.816 |

A run is complete up to its top band's lowest level, measured from the valence top. VASP rounds the number of bands up to suit its processors, so two meshes can have unlike numbers. The finer mesh is the one used from here on. As a check, the static limit was also summed directly from the dipoles at the mesh's points, as ε = 1 + (8π e²/V) Σ w r²/ΔE, where r² is the squared dipole as a mean over x, y and z, with e² = 14.400 eV Å, V = 1022.08 Å³ and w each point's weight with its spins. That gives 2.816, against 2.817 from VASP. Up to 23 eV, where both runs are complete, this sum is 3.983 on the coarser mesh and 2.734 on the finer. The table shows how this sum and the oscillator strengths build up with the transitions' energy.

| Up to (eV) | ε₁(0) so far | Electrons' worth of strength |
| --- | --- | --- |
| 2 | 1.000 | 0.00 |
| 3 | 1.308 | 1.00 |
| 4 | 1.403 | 1.81 |
| 5 | 1.487 | 3.07 |
| 6 | 1.645 | 6.69 |
| 7 | 1.753 | 10.03 |
| 8 | 1.849 | 13.87 |
| 9 | 1.937 | 18.60 |
| 10 | 2.057 | 26.85 |
| 12 | 2.292 | 47.00 |
| 14 | 2.449 | 66.24 |
| 16 | 2.546 | 82.22 |
| 18 | 2.616 | 97.33 |
| 20 | 2.673 | 112.30 |
| 22 | 2.716 | 126.60 |
| 24 | 2.750 | 139.69 |
| 26 | 2.774 | 150.77 |
| 28 | 2.792 | 160.36 |
| 30 | 2.805 | 168.26 |
| all | 2.816 | 179.06 |

A complete set of bands would give about the cell's 358 electrons, so 179 are missing, all in transitions above 25.45 eV. One electron's strength at the energy ΔE adds (4π e² ħ²/mV)/ΔE² = 1.35 eV²/ΔE² to the static permittivity. So the permittivity here is too low, by at most 179 × 1.35/25.45² = 0.37, and by less as far as those transitions lie higher.

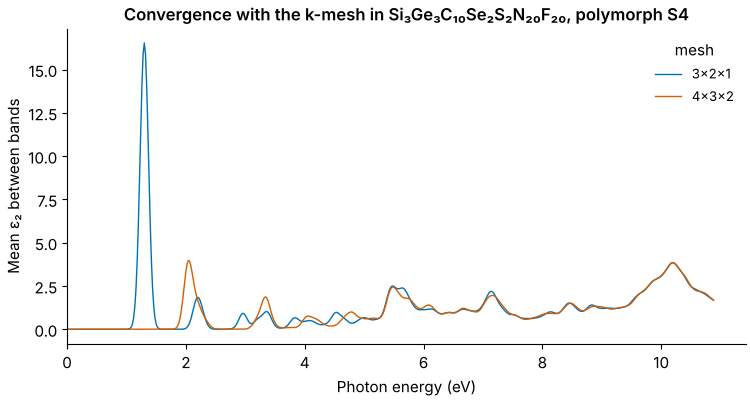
The mean ε₂ of transitions between bands on each k-mesh, as calculated, with no shift and no further smoothing.

#### The gap

The band edges were sought on the finer mesh and in a further run at the held density, at Γ and at the band edges' own points. These are VASP's levels in eV round the gap, where the edges and the least direct gap lie.

```
 k-point     2 :       0.5000    0.3333    0.0000
  band No.  band energies     occupation
    178      -0.8423      2.00000
    179       0.5849      2.00000
    180       1.4727      0.00000
    181       1.8854      0.00000
 k-point     3 :       0.0000    0.0000    0.0000
  band No.  band energies     occupation
    178      -0.7919      2.00000
    179      -0.6731      2.00000
    180       1.3744      0.00000
    181       2.8416      0.00000
```

So r²SCAN+rVV10 has the valence top at (0.5, 0.333, 0) and the conduction bottom at Γ, and its gap is 1.3744 − 0.5849 = 0.790 eV. The least direct gap is 0.888 eV, at (0.5, 0.333, 0).

A semilocal functional tends to make gaps too narrow, so the levels were calculated again in the hybrid HSE06. A gap needs fewer k-points than a spectrum does. It was run at 500 eV on a 3×3×1 mesh, with the band edges' own points added at no weight where the mesh lacks them. r²SCAN was run first with the same settings and no rVV10, to give the starting orbitals and a gap to compare with.

```
 k-point     6 :       0.5000    0.3333    0.0000
  band No.  band energies     occupation
    178      -0.8271      2.00000
    179       0.5920      0.00000
    180       1.4882      0.00000
    181       1.8947      0.00000
 k-point     1 :       0.0000    0.0000    0.0000
  band No.  band energies     occupation
    178      -0.7856      2.00000
    179      -0.6605      2.00000
    180       1.3914      0.00000
    181       2.8590      0.00000
```

Filled bands are counted from the number of electrons, so the lower half of each point's levels is filled. VASP prints other occupations for some, since it smears them, and points of no weight don't set its Fermi level.

Its gap is 1.3914 − 0.5920 = 0.799 eV, and its least direct gap among these few points 0.896 eV. The hybrid then took these settings and cycles.

```
ENCUT = 500
NBANDS = 192
GGA = PE
LHFCALC = True
HFSCREEN = 0.20787
PRECFOCK = Fast
```

```
       N       E                     dE             d eps       ncg     rms          rms(c)
DAV:   1    -0.496381618507E+03   -0.49638E+03   -0.39537E+00  3552   0.200E+01    0.346E+00
DAV:   2    -0.496479317216E+03   -0.97699E-01   -0.81885E-01  3400   0.397E+00    0.201E+00
DAV:   3    -0.496484427829E+03   -0.51106E-02   -0.51576E-02  3688   0.937E-01    0.157E+00
DAV:   4    -0.496482612346E+03    0.18155E-02   -0.37238E-03  1960   0.333E-01    0.120E+00
DAV:   5    -0.496481433451E+03    0.11789E-02   -0.20712E-03  1664   0.209E-01    0.914E-01
DAV:   6    -0.496480865750E+03    0.56770E-03   -0.10697E-03  1440   0.175E-01    0.691E-01
DAV:   7    -0.496480590592E+03    0.27516E-03   -0.83105E-04  1440   0.164E-01
   1 F= -.49648059E+03 E0= -.49648059E+03  d E =-.157219E-23
```

These are its levels at every point that was run.

```
 k-point     1 :       0.0000    0.0000    0.0000
  band No.  band energies     occupation
    178      -1.2187      2.00000
    179      -0.9905      2.00000
    180       1.7172      0.00000
    181       3.2971      0.00000
 k-point     2 :       0.3333    0.0000    0.0000
  band No.  band energies     occupation
    178      -1.0744      2.00000
    179      -0.2566      2.00000
    180       1.7211      0.00000
    181       2.6844      0.00000
 k-point     3 :       0.0000    0.3333    0.0000
  band No.  band energies     occupation
    178      -1.2261      2.00000
    179      -1.0695      2.00000
    180       1.7975      0.00000
    181       3.3531      0.00000
 k-point     4 :       0.3333    0.3333    0.0000
  band No.  band energies     occupation
    178      -1.1449      2.00000
    179      -0.2567      2.00000
    180       1.8118      0.00000
    181       2.6798      0.00000
 k-point     5 :      -0.3333    0.3333    0.0000
  band No.  band energies     occupation
    178      -1.1444      2.00000
    179      -0.2584      2.00000
    180       1.8166      0.00000
    181       2.6811      0.00000
 k-point     6 :       0.5000    0.3333    0.0000
  band No.  band energies     occupation
    178      -1.1724      2.00000
    179       0.3631      0.00000
    180       1.8189      0.00000
    181       2.0939      0.00000
```

The valence top lies at (0.5, 0.333, 0) and the conduction bottom at Γ, so the gap is 1.7172 − 0.3631 = 1.354 eV. Among these points the least direct gap is 1.456 eV, at (0.5, 0.333, 0). At the same settings the hybrid thus changes the gap by +0.555 eV. Those settings, with no rVV10, a lower cutoff and fewer points, take the gap from r²SCAN+rVV10's 0.790 to 0.799 eV, which no error bar here covers. Against the gap of the spectrum's own bands, HSE06's lies 1.3541 − 0.7895 = 0.5646 eV higher. Moving all their empty levels up by that puts their least direct gap at 0.888 + 0.565 = 1.45 eV.

For an error bar both were run again on a 2×2×1 mesh. First r²SCAN, then HSE06:

```
 k-point     4 :       0.5000    0.5000    0.0000
  band No.  band energies     occupation
    178      -0.8557      2.00000
    179       0.6046      2.00000
    180       1.5122      0.00000
    181       1.8647      0.00000
 k-point     1 :       0.0000    0.0000    0.0000
  band No.  band energies     occupation
    178      -0.7699      2.00000
    179      -0.6687      2.00000
    180       1.3854      0.00000
    181       2.8474      0.00000
```

```
 k-point     4 :       0.5000    0.5000    0.0000
  band No.  band energies     occupation
    178      -1.2029      2.00000
    179       0.2883      2.00000
    180       1.8455      0.00000
    181       2.1514      0.00000
 k-point     1 :       0.0000    0.0000    0.0000
  band No.  band energies     occupation
    178      -1.1997      2.00000
    179      -0.9995      2.00000
    180       1.7117      0.00000
    181       3.2861      0.00000
```

Here the gaps are 1.3854 − 0.6046 = 0.781 eV and 1.7117 − 0.2883 = 1.423 eV, so the hybrid's change is +0.643 eV. HSE06's gaps on the two meshes differ by |1.3541 − 1.4234| = 0.0693 eV.

Heavy atoms' orbitals make up part of the band edges, so r²SCAN was also run with spinors and spin–orbit coupling, self-consistently on a 2×2×1 mesh with the band edges' own points added. Without the coupling it gave edges that are already printed above. These are the edges with it, where each level holds one electron.

```
 k-point     4 :       0.5000    0.5000    0.0000
  band No.  band energies     occupation
    355      -0.8550      1.00000
    356      -0.8550      1.00000
    357       0.6035      1.00000
    358       0.6035      1.00000
    359       1.5112      0.00000
    360       1.5112      0.00000
    361       1.8635      0.00000
    362       1.8636      0.00000
 k-point     1 :       0.0000    0.0000    0.0000
  band No.  band energies     occupation
    355      -0.7710      1.00000
    356      -0.7709      1.00000
    357      -0.6681      1.00000
    358      -0.6681      1.00000
    359       1.3845      0.00000
    360       1.3845      0.00000
    361       2.8474      0.00000
    362       2.8474      0.00000
```

The gap goes from 1.3854 − 0.6046 = 0.781 eV to 1.3845 − 0.6035 = 0.781 eV, a change of 0.000 eV. Added to HSE06's gap, that gives 1.35 eV. The spectrum below leaves the coupling out.

#### Which transitions are allowed

A transition's oscillator strength along an axis is f = ΔE |r|² / (ħ²/2m), with r the dipole between its two states, read from VASP's file WAVEDER. It is added up over degenerate levels, for one spin. ħ²/2m is 3.810 eV Å². Here and below, physical constants are CODATA's. V1 is the highest filled band and C1 the lowest empty one. Here a transition counts as allowed if f reaches 0.05 along some axis, as forbidden if it stays under 0.001, and as weak in between. These are the lowest at the points of the further run, among those from at most the 11 highest filled bands to at most the 7 lowest empty ones, with r²SCAN+rVV10's own energies.

At (0.375, 0.167, 0.25):

| ΔE (eV) | From | To | r² along x, y, z (Å²) | f along x | f along y | f along z | Kind |
| --- | --- | --- | --- | --- | --- | --- | --- |
| 1.197 | V1 (C p 78% and N p 12%) | C1 (C p 59%, F p 11%, Se p 11% and S p 10%) | 0.0001, 0.0001, 0.0000 | 0.0001 | 0.0000 | 0.0000 | forbidden |
| 2.030 | V1 (C p 78% and N p 12%) | C2 (C p 76%) | 3.2176, 0.0118, 0.1429 | 1.7147 | 0.0063 | 0.0762 | allowed |
| 2.193 | V2 (Se p 52% and C p 28%) | C1 (C p 59%, F p 11%, Se p 11% and S p 10%) | 0.1096, 1.0345, 0.0243 | 0.0631 | 0.5955 | 0.0140 | allowed |
| 2.502 | V3 (C p 42%, N p 30% and S p 17%) | C1 (C p 59%, F p 11%, Se p 11% and S p 10%) | 0.0000, 0.0004, 0.0000 | 0.0000 | 0.0003 | 0.0000 | forbidden |
| 2.717 | V1 (C p 78% and N p 12%) | C3 (Se p 40%, Ge s 30% and F p 13%) | 0.0032, 0.0002, 0.0001 | 0.0023 | 0.0001 | 0.0001 | weak |
| 3.027 | V2 (Se p 52% and C p 28%) | C2 (C p 76%) | 0.0001, 0.0001, 0.0007 | 0.0001 | 0.0001 | 0.0006 | forbidden |
| 3.169 | V1 (C p 78% and N p 12%) | C4 (N p 87%) | 0.0034, 0.0004, 0.0016 | 0.0028 | 0.0003 | 0.0013 | weak |
| 3.198 | V4 (S p 28%, Se p 25%, F p 20% and C p 13%) | C1 (C p 59%, F p 11%, Se p 11% and S p 10%) | 0.0148, 0.1011, 0.0515 | 0.0124 | 0.0848 | 0.0432 | allowed |
| 3.208 | V5 (N p 47% and C p 35%) | C1 (C p 59%, F p 11%, Se p 11% and S p 10%) | 0.0003, 0.0008, 0.0010 | 0.0002 | 0.0006 | 0.0009 | forbidden |
| 3.222 | V1 (C p 78% and N p 12%) | C5 (N p 84%) | 0.0014, 0.0002, 0.0056 | 0.0012 | 0.0001 | 0.0047 | weak |
| 3.225 | V6 (Se p 57%, S p 14% and F p 12%) | C1 (C p 59%, F p 11%, Se p 11% and S p 10%) | 0.0446, 0.3996, 0.1345 | 0.0377 | 0.3382 | 0.1138 | allowed |
| 3.336 | V3 (C p 42%, N p 30% and S p 17%) | C2 (C p 76%) | 0.3237, 0.0956, 0.5450 | 0.2834 | 0.0837 | 0.4772 | allowed |

At (0.5, 0.333, 0):

| ΔE (eV) | From | To | r² along x, y, z (Å²) | f along x | f along y | f along z | Kind |
| --- | --- | --- | --- | --- | --- | --- | --- |
| 0.888 | V1 (C p 81%) | C1 (C p 59%, Se p 12%, F p 11% and S p 11%) | 0.0007, 0.0000, 0.0003 | 0.0002 | 0.0000 | 0.0001 | forbidden |
| 1.300 | V1 (C p 81%) | C2 (C p 76% and S p 12%) | 23.6753, 0.0039, 0.0763 | 8.0813 | 0.0013 | 0.0260 | allowed |
| 2.282 | V1 (C p 81%) | C3 (Se p 38%, Ge s 29% and F p 13%) | 0.0043, 0.0002, 0.0008 | 0.0026 | 0.0001 | 0.0005 | weak |
| 2.315 | V2 (Se p 52% and C p 28%) | C1 (C p 59%, Se p 12%, F p 11% and S p 11%) | 0.1556, 0.6883, 0.0247 | 0.0945 | 0.4182 | 0.0150 | allowed |
| 2.556 | V3 (C p 41%, N p 32% and S p 17%) | C1 (C p 59%, Se p 12%, F p 11% and S p 11%) | 0.0003, 0.0009, 0.0001 | 0.0002 | 0.0006 | 0.0001 | forbidden |
| 2.728 | V2 (Se p 52% and C p 28%) | C2 (C p 76% and S p 12%) | 0.0011, 0.0000, 0.0035 | 0.0008 | 0.0000 | 0.0025 | weak |
| 2.748 | V1 (C p 81%) | C4 (N p 81%) | 0.0010, 0.0001, 0.0034 | 0.0007 | 0.0001 | 0.0025 | weak |
| 2.868 | V1 (C p 81%) | C5 (N p 73%) | 0.0084, 0.0010, 0.0082 | 0.0063 | 0.0008 | 0.0062 | weak |
| 2.969 | V3 (C p 41%, N p 32% and S p 17%) | C2 (C p 76% and S p 12%) | 0.4360, 0.1261, 0.7217 | 0.3397 | 0.0982 | 0.5624 | allowed |
| 2.979 | V1 (C p 81%) | C6 (N p 78%) | 0.0025, 0.0014, 0.0021 | 0.0019 | 0.0011 | 0.0017 | weak |
| 3.022 | V1 (C p 81%) | C7 (N p 82%) | 0.0185, 0.0058, 0.0058 | 0.0147 | 0.0046 | 0.0046 | weak |
| 3.237 | V4 (Se p 37%, S p 25% and F p 19%) | C1 (C p 59%, Se p 12%, F p 11% and S p 11%) | 0.0158, 0.2440, 0.0718 | 0.0135 | 0.2072 | 0.0610 | allowed |

At Γ:

| ΔE (eV) | From | To | r² along x, y, z (Å²) | f along x | f along y | f along z | Kind |
| --- | --- | --- | --- | --- | --- | --- | --- |
| 2.048 | V1 (Se p 55% and C p 24%) | C1 (C p 60%, F p 11%, S p 10% and Se p 10%) | 0.0792, 1.3243, 0.0202 | 0.0426 | 0.7117 | 0.0109 | allowed |
| 2.166 | V2 (N p 44% and C p 36%) | C1 (C p 60%, F p 11%, S p 10% and Se p 10%) | 0.0000, 0.0000, 0.0000 | 0.0000 | 0.0000 | 0.0000 | forbidden |
| 3.142 | V3 (S p 39%, F p 29% and C p 10%) | C1 (C p 60%, F p 11%, S p 10% and Se p 10%) | 0.0000, 0.0240, 0.0131 | 0.0000 | 0.0198 | 0.0108 | weak |
| 3.207 | V4 (N p 54% and C p 29%) | C1 (C p 60%, F p 11%, S p 10% and Se p 10%) | 0.0000, 0.0000, 0.0000 | 0.0000 | 0.0000 | 0.0000 | forbidden |
| 3.305 | V5 (C p 57%, S p 25% and N p 10%) | C1 (C p 60%, F p 11%, S p 10% and Se p 10%) | 0.0001, 0.0001, 0.0002 | 0.0001 | 0.0001 | 0.0001 | forbidden |
| 3.351 | V6 (Se p 69%) | C1 (C p 60%, F p 11%, S p 10% and Se p 10%) | 0.0405, 0.4388, 0.2031 | 0.0356 | 0.3859 | 0.1786 | allowed |
| 3.515 | V1 (Se p 55% and C p 24%) | C2 (Se p 36%, Ge s 29%, F p 13% and N p 10%) | 0.0158, 0.0012, 0.0105 | 0.0146 | 0.0011 | 0.0097 | weak |
| 3.531 | V7 (C p 72% and N p 15%) | C1 (C p 60%, F p 11%, S p 10% and Se p 10%) | 0.0000, 0.0000, 0.0001 | 0.0000 | 0.0000 | 0.0001 | forbidden |
| 3.634 | V2 (N p 44% and C p 36%) | C2 (Se p 36%, Ge s 29%, F p 13% and N p 10%) | 0.0000, 0.0004, 0.0018 | 0.0000 | 0.0004 | 0.0018 | weak |
| 3.735 | V8 (C p 75% and N p 12%) | C1 (C p 60%, F p 11%, S p 10% and Se p 10%) | 0.0000, 0.0000, 0.0001 | 0.0000 | 0.0000 | 0.0001 | forbidden |
| 3.950 | V9 (Se p 53% and F p 26%) | C1 (C p 60%, F p 11%, S p 10% and Se p 10%) | 0.0184, 0.0001, 0.0223 | 0.0191 | 0.0001 | 0.0232 | weak |
| 4.026 | V10 (Se p 29%, F p 26%, C p 21% and S p 19%) | C1 (C p 60%, F p 11%, S p 10% and Se p 10%) | 0.1741, 0.0240, 0.0572 | 0.1840 | 0.0253 | 0.0605 | allowed |

The lowest transition, at (0.5, 0.333, 0), goes from C p 81% to C p 59%, Se p 12%, F p 11% and S p 11%. It is forbidden. The lowest allowed one at the points listed lies 0.412 eV higher, at (0.5, 0.333, 0).

#### The spectrum

These are rows of VASP's imaginary part, every 0.1 eV and then every 0.5, on the 4×3×2 mesh, from just under the gap, before any shift.

```
  frequency dependent IMAGINARY DIELECTRIC FUNCTION (independent particle, no local field effects) density-density
     E(ev)      X         Y         Z
    0.600000    0.000000    0.000000    0.000000
    0.700000    0.000000    0.000000    0.000000
    0.800000    0.000000    0.000000    0.000000
    0.900000    0.000000    0.000000    0.000000
    1.000000    0.000004    0.000003    0.000004
    1.100000    0.000091    0.000051    0.000092
    1.200000    0.000369    0.000158    0.000305
    1.300000    0.000423    0.000113    0.000230
    1.400000    0.000108    0.000023    0.000047
    1.500000    0.000004    0.000001    0.000002
    1.600000    0.000000    0.000000    0.000000
    1.700000    0.000181    0.000001    0.000008
    1.800000    0.049222    0.000294    0.002174
    1.900000    1.820979    0.029332    0.080735
    2.000000    9.204336    0.681521    0.416921
    2.100000    6.566923    3.138412    0.342785
    2.200000    1.049296    3.665639    0.116007
    2.300000    0.388508    1.755409    0.060350
    2.400000    0.173763    0.587887    0.025006
    2.500000    0.020226    0.064758    0.002988
    2.600000    0.005682    0.003233    0.000964
    2.700000    0.008198    0.001267    0.000944
    2.800000    0.002516    0.000300    0.000240
    2.900000    0.000305    0.000694    0.000817
    3.000000    0.003520    0.025315    0.013017
    3.100000    0.045801    0.373164    0.154166
    3.200000    0.301828    1.221903    0.747555
    3.300000    1.072023    1.867656    2.242157
    3.400000    0.826709    1.605885    1.846746
    3.500000    0.146528    0.507226    0.418924
    3.600000    0.067943    0.069078    0.133331
    3.700000    0.071443    0.032213    0.177311
    3.800000    0.056820    0.036013    0.207974
    3.900000    0.183576    0.057940    0.392588
    4.000000    0.689451    0.160284    1.112858
    4.100000    0.837185    0.249397    1.065589
    4.200000    0.500694    0.206672    1.032463
    4.300000    0.204782    0.103685    0.716400
    4.400000    0.149850    0.094381    0.351901
    4.500000    0.171911    0.173276    0.292176
    4.600000    0.265030    0.564269    0.591202
    4.700000    0.519640    0.725374    1.312997
    4.800000    0.902346    0.478110    1.610977
    4.900000    0.570444    0.333675    1.266104
    5.000000    0.305544    0.329765    1.164121
    5.100000    0.423793    0.275698    1.147608
    5.200000    0.708276    0.243611    0.925011
    5.300000    1.216992    0.333485    0.841538
    5.400000    3.130372    1.016103    1.539323
    5.500000    4.163455    1.532088    1.629354
    5.600000    3.084912    1.768749    1.143501
    5.700000    1.880126    2.199848    1.215693
    5.800000    1.779534    1.822718    1.314256
    5.900000    1.965207    0.911246    0.903531
    6.000000    2.058445    0.630824    1.077599
    6.100000    2.189912    0.578935    1.429926
    6.200000    1.806036    0.391760    1.106427
    6.300000    1.381674    0.311109    1.022153
    6.400000    1.376492    0.363029    1.169882
    6.500000    1.277794    0.549361    1.060153
    6.600000    1.169800    0.897339    1.215176
    6.700000    1.261291    0.671866    1.649233
    6.800000    1.108121    0.416799    1.675304
    6.900000    1.037322    0.443248    1.521828
    7.000000    1.493792    0.801402    1.876179
    7.100000    1.900921    1.559406    2.123189
    7.200000    1.605893    1.679885    2.387417
    7.300000    1.159568    1.139238    2.155903
    7.400000    1.006404    0.811546    1.442193
    7.500000    0.936736    0.704103    0.934069
    7.600000    0.850988    0.558717    0.765910
    7.700000    0.660977    0.424679    0.642900
    7.800000    0.806036    0.397626    0.637026
    7.900000    0.901248    0.484748    0.734361
    8.000000    1.000572    0.642062    0.917835
    8.100000    1.046654    0.700683    1.033928
    8.200000    0.937123    0.840864    0.928541
    8.300000    0.835848    1.235080    0.928732
    8.400000    0.987235    1.839938    1.269590
    8.500000    1.115506    1.974235    1.309749
    8.600000    0.935084    1.661904    1.043793
    8.700000    0.790198    1.596263    0.851890
    8.800000    0.903275    1.936241    0.944717
    8.900000    0.998763    1.977116    0.998744
    9.000000    1.091646    1.825610    0.952763
    9.100000    1.169657    1.588831    0.850543
    9.200000    1.238714    1.417931    0.875311
    9.300000    1.319013    1.331516    1.074524
    9.400000    1.314123    1.277688    1.336203
    9.500000    1.511696    1.475210    1.584940
    9.600000    2.047912    1.991934    1.839106
    9.700000    2.281106    2.540796    1.830823
    9.800000    2.593538    3.272123    1.845142
    9.900000    2.898676    3.752451    1.981224
   10.000000    2.836643    4.356583    1.987978
   10.100000    2.711560    5.643487    2.267999
   10.200000    2.893129    6.022449    2.627368
   10.300000    3.008462    4.956110    2.485068
   10.400000    3.043579    3.986574    2.133253
   10.500000    2.568178    3.044545    1.898353
   10.600000    2.135941    2.679794    1.845899
   10.700000    2.127824    2.443698    1.857074
   10.800000    2.049994    1.950915    1.742804
   11.000000    1.424627    1.353995    1.457956
   11.500000    1.217490    1.226588    1.518977
   12.000000    1.203003    1.190250    1.478534
   12.500000    2.250715    2.066206    2.718953
   13.000000    1.530774    1.571639    1.794375
   13.500000    0.907589    1.065238    1.114401
   14.000000    1.054420    1.092021    1.152658
   14.500000    1.359095    1.078604    1.244230
   15.000000    1.220516    1.234885    1.009001
   15.500000    1.050615    1.079065    0.923518
   16.000000    0.972829    1.072578    0.968601
   16.500000    0.920783    0.984336    0.991110
   17.000000    0.984382    0.911951    1.015952
   17.500000    0.919450    0.932868    0.912236
   18.000000    0.821535    0.868812    0.887366
   18.500000    0.847311    0.831030    0.935477
   19.000000    0.853548    0.836650    0.915748
   19.500000    0.808598    0.804007    0.834304
   20.000000    0.780593    0.707092    0.757683
   20.500000    0.802656    0.727762    0.731895
   21.000000    0.767514    0.673098    0.731904
   21.500000    0.723033    0.672134    0.683366
   22.000000    0.665148    0.630015    0.633705
   22.500000    0.645026    0.594965    0.614522
   23.000000    0.609642    0.618157    0.586382
   23.500000    0.589204    0.602266    0.554435
   24.000000    0.547161    0.553255    0.513975
```

Every transition under 30 eV was moved up by the 0.565 eV that brings the gap to HSE06's, with its dipole kept, and ε₁ was found again. That takes the mean static permittivity from 2.82 to 2.66, with principal values from 2.37 to 3.01.

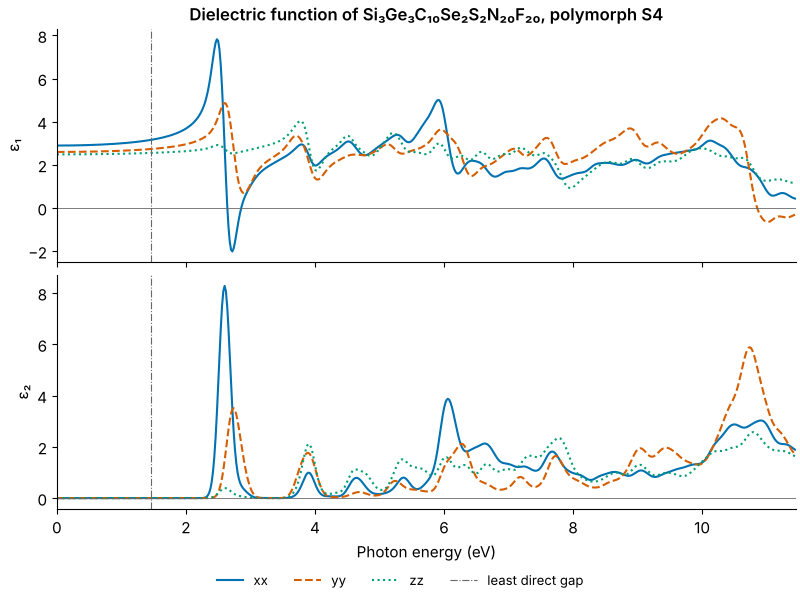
The real (top) and imaginary (bottom) diagonal parts of the dielectric tensor from independent transitions in r²SCAN+rVV10, moved up by 0.56 eV to HSE06's gap, smoothed by 0.05 eV.

The table gives the tensor that results, in the axes above, each value as a mean over 0.02 eV. The complex index is n + ik = √ε, the absorption coefficient is α = 4πk/λ, and the reflectance face on is |(√ε − 1)/(√ε + 1)|². In the table n, k and α are those of the mean of the tensor's diagonal, and R is the mean over its three principal polarisations.

| Energy (eV) | ε₁ xx | ε₁ yy | ε₁ zz | ε₁ xy | ε₁ xz | ε₁ yz | ε₂ xx | ε₂ yy | ε₂ zz | ε₂ xy | ε₂ xz | ε₂ yz | n | k | α (1/µm) | R (%) |
| --- | --- | --- | --- | --- | --- | --- | --- | --- | --- | --- | --- | --- | --- | --- | --- | --- |
| 0.0 | 2.89 | 2.60 | 2.48 | 0.13 | 0.20 | -0.03 | 0.00 | 0.00 | 0.00 | 0.00 | 0.00 | 0.00 | 1.630 | 0.000 | 0.00 | 5.7 |
| 0.5 | 2.91 | 2.61 | 2.49 | 0.14 | 0.20 | -0.03 | 0.00 | 0.00 | 0.00 | 0.00 | 0.00 | 0.00 | 1.634 | 0.000 | 0.00 | 5.8 |
| 0.6 | 2.93 | 2.61 | 2.49 | 0.14 | 0.21 | -0.04 | 0.00 | 0.00 | 0.00 | 0.00 | 0.00 | 0.00 | 1.636 | 0.000 | 0.00 | 5.8 |
| 0.7 | 2.94 | 2.62 | 2.50 | 0.14 | 0.21 | -0.04 | 0.00 | 0.00 | 0.00 | 0.00 | 0.00 | 0.00 | 1.639 | 0.000 | 0.00 | 5.8 |
| 0.8 | 2.95 | 2.63 | 2.50 | 0.14 | 0.21 | -0.04 | 0.00 | 0.00 | 0.00 | 0.00 | 0.00 | 0.00 | 1.642 | 0.000 | 0.00 | 5.9 |
| 0.9 | 2.97 | 2.64 | 2.51 | 0.15 | 0.21 | -0.04 | 0.00 | 0.00 | 0.00 | 0.00 | 0.00 | 0.00 | 1.645 | 0.000 | 0.00 | 5.9 |
| 1.0 | 2.99 | 2.65 | 2.51 | 0.15 | 0.22 | -0.04 | 0.00 | 0.00 | 0.00 | 0.00 | 0.00 | 0.00 | 1.649 | 0.000 | 0.00 | 6.0 |
| 1.1 | 3.02 | 2.66 | 2.52 | 0.15 | 0.22 | -0.04 | 0.00 | 0.00 | 0.00 | 0.00 | 0.00 | 0.00 | 1.653 | 0.000 | 0.00 | 6.1 |
| 1.2 | 3.05 | 2.68 | 2.53 | 0.16 | 0.22 | -0.04 | 0.00 | 0.00 | 0.00 | 0.00 | 0.00 | 0.00 | 1.659 | 0.000 | 0.00 | 6.1 |
| 1.3 | 3.08 | 2.70 | 2.53 | 0.16 | 0.23 | -0.04 | 0.00 | 0.00 | 0.00 | 0.00 | 0.00 | 0.00 | 1.665 | 0.000 | 0.00 | 6.2 |
| 1.4 | 3.13 | 2.72 | 2.54 | 0.17 | 0.23 | -0.05 | 0.00 | 0.00 | 0.00 | 0.00 | 0.00 | 0.00 | 1.672 | 0.000 | 0.00 | 6.3 |
| 1.5 | 3.17 | 2.74 | 2.55 | 0.18 | 0.24 | -0.05 | 0.00 | 0.00 | 0.00 | 0.00 | 0.00 | 0.00 | 1.680 | 0.000 | 0.00 | 6.4 |
| 1.6 | 3.23 | 2.77 | 2.57 | 0.19 | 0.25 | -0.05 | 0.00 | 0.00 | 0.00 | 0.00 | 0.00 | 0.00 | 1.690 | 0.000 | 0.00 | 6.6 |
| 1.7 | 3.31 | 2.80 | 2.58 | 0.20 | 0.26 | -0.06 | 0.00 | 0.00 | 0.00 | 0.00 | 0.00 | 0.00 | 1.702 | 0.000 | 0.00 | 6.7 |
| 1.8 | 3.40 | 2.84 | 2.59 | 0.21 | 0.27 | -0.06 | 0.00 | 0.00 | 0.00 | 0.00 | 0.00 | 0.00 | 1.716 | 0.000 | 0.00 | 6.9 |
| 1.9 | 3.51 | 2.89 | 2.61 | 0.23 | 0.29 | -0.07 | 0.00 | 0.00 | 0.00 | 0.00 | 0.00 | 0.00 | 1.733 | 0.000 | 0.00 | 7.2 |
| 2.0 | 3.67 | 2.95 | 2.63 | 0.25 | 0.31 | -0.07 | 0.00 | 0.00 | 0.00 | 0.00 | 0.00 | 0.00 | 1.756 | 0.000 | 0.00 | 7.5 |
| 2.1 | 3.89 | 3.03 | 2.66 | 0.28 | 0.34 | -0.08 | 0.00 | 0.00 | 0.00 | 0.00 | 0.00 | 0.00 | 1.786 | 0.000 | 0.00 | 7.9 |
| 2.2 | 4.22 | 3.13 | 2.69 | 0.33 | 0.39 | -0.09 | 0.00 | 0.00 | 0.00 | 0.00 | 0.00 | 0.00 | 1.830 | 0.000 | 0.00 | 8.5 |
| 2.3 | 4.82 | 3.29 | 2.73 | 0.40 | 0.48 | -0.11 | 0.00 | 0.00 | 0.00 | 0.00 | 0.00 | 0.00 | 1.901 | 0.000 | 0.00 | 9.4 |
| 2.4 | 6.31 | 3.55 | 2.82 | 0.55 | 0.73 | -0.13 | 0.22 | 0.00 | 0.01 | 0.01 | 0.04 | 0.00 | 2.057 | 0.019 | 0.46 | 11.4 |
| 2.5 | 8.90 | 4.15 | 2.96 | 0.86 | 1.14 | -0.18 | 3.92 | 0.09 | 0.17 | 0.21 | 0.68 | 0.04 | 2.329 | 0.300 | 7.59 | 15.1 |
| 2.6 | 2.80 | 5.16 | 2.74 | 0.90 | -0.01 | -0.42 | 10.03 | 1.27 | 0.46 | 0.85 | 1.68 | -0.05 | 2.105 | 0.931 | 24.53 | 19.9 |
| 2.7 | -3.01 | 3.91 | 2.49 | 0.30 | -0.98 | -0.34 | 4.00 | 3.70 | 0.24 | 1.36 | 0.46 | -0.50 | 1.417 | 0.935 | 25.60 | 25.0 |
| 2.8 | -0.69 | 1.14 | 2.57 | -0.46 | -0.40 | 0.10 | 0.66 | 3.18 | 0.09 | 1.19 | -0.16 | -0.51 | 1.154 | 0.569 | 16.15 | 22.0 |
| 2.9 | 0.48 | 0.57 | 2.63 | -0.80 | -0.07 | 0.26 | 0.34 | 1.36 | 0.05 | 0.67 | -0.13 | -0.26 | 1.137 | 0.258 | 7.58 | 9.1 |
| 3.0 | 1.04 | 1.07 | 2.70 | -0.71 | 0.03 | 0.22 | 0.09 | 0.30 | 0.01 | 0.16 | -0.03 | -0.06 | 1.266 | 0.052 | 1.59 | 5.1 |
| 3.1 | 1.49 | 1.70 | 2.78 | -0.45 | 0.03 | 0.11 | 0.01 | 0.02 | 0.00 | 0.01 | 0.00 | 0.00 | 1.410 | 0.003 | 0.09 | 3.2 |
| 3.2 | 1.77 | 2.03 | 2.85 | -0.33 | 0.04 | 0.05 | 0.01 | 0.00 | 0.00 | 0.00 | 0.00 | 0.00 | 1.490 | 0.001 | 0.04 | 3.9 |
| 3.3 | 1.97 | 2.25 | 2.93 | -0.28 | 0.05 | 0.01 | 0.01 | 0.00 | 0.00 | 0.00 | 0.00 | 0.00 | 1.544 | 0.001 | 0.03 | 4.6 |
| 3.4 | 2.14 | 2.44 | 3.03 | -0.27 | 0.06 | -0.03 | 0.00 | 0.00 | 0.00 | 0.00 | 0.00 | 0.00 | 1.593 | 0.000 | 0.01 | 5.2 |
| 3.5 | 2.31 | 2.66 | 3.17 | -0.28 | 0.05 | -0.10 | 0.00 | 0.00 | 0.00 | 0.00 | 0.00 | 0.00 | 1.647 | 0.000 | 0.02 | 6.0 |
| 3.6 | 2.49 | 3.03 | 3.42 | -0.36 | 0.05 | -0.24 | 0.01 | 0.08 | 0.03 | -0.02 | 0.01 | -0.04 | 1.727 | 0.011 | 0.42 | 7.1 |
| 3.7 | 2.76 | 3.45 | 3.83 | -0.50 | -0.04 | -0.35 | 0.09 | 0.66 | 0.29 | -0.18 | 0.07 | -0.38 | 1.832 | 0.094 | 3.54 | 8.7 |
| 3.8 | 3.05 | 3.12 | 4.20 | -0.48 | -0.41 | 0.08 | 0.51 | 1.48 | 1.16 | -0.55 | -0.19 | -0.62 | 1.881 | 0.278 | 10.72 | 10.5 |
| 3.9 | 2.49 | 2.21 | 2.98 | 0.04 | 0.12 | 0.22 | 1.19 | 1.93 | 2.48 | -0.94 | -0.93 | -0.38 | 1.692 | 0.551 | 21.76 | 11.5 |
| 4.0 | 1.83 | 1.23 | 1.51 | 0.61 | 0.78 | 0.36 | 0.53 | 1.19 | 1.25 | -0.48 | -0.33 | -0.43 | 1.293 | 0.383 | 15.55 | 7.7 |
| 4.1 | 2.19 | 1.40 | 2.02 | 0.46 | 0.51 | 0.54 | 0.09 | 0.30 | 0.26 | -0.09 | 0.00 | -0.17 | 1.369 | 0.080 | 3.33 | 3.2 |
| 4.2 | 2.44 | 1.84 | 2.52 | 0.33 | 0.44 | 0.42 | 0.07 | 0.05 | 0.14 | -0.03 | -0.02 | 0.01 | 1.507 | 0.028 | 1.20 | 4.1 |
| 4.3 | 2.60 | 2.10 | 2.79 | 0.30 | 0.45 | 0.36 | 0.07 | 0.03 | 0.20 | -0.01 | 0.00 | 0.05 | 1.581 | 0.032 | 1.40 | 5.1 |
| 4.4 | 2.82 | 2.26 | 3.04 | 0.29 | 0.48 | 0.33 | 0.06 | 0.04 | 0.21 | 0.01 | 0.03 | 0.06 | 1.646 | 0.031 | 1.40 | 5.9 |
| 4.5 | 3.14 | 2.42 | 3.46 | 0.32 | 0.56 | 0.39 | 0.32 | 0.08 | 0.61 | 0.06 | 0.17 | 0.14 | 1.736 | 0.097 | 4.44 | 7.3 |
| 4.6 | 2.95 | 2.49 | 3.05 | 0.28 | 0.40 | 0.29 | 0.82 | 0.20 | 1.21 | 0.21 | 0.41 | 0.32 | 1.696 | 0.219 | 10.20 | 7.4 |
| 4.7 | 2.50 | 2.45 | 2.71 | 0.08 | 0.08 | 0.10 | 0.75 | 0.25 | 1.04 | 0.25 | 0.34 | 0.34 | 1.611 | 0.212 | 10.09 | 6.4 |
| 4.8 | 2.41 | 2.43 | 2.46 | -0.02 | 0.04 | -0.04 | 0.38 | 0.16 | 0.99 | 0.09 | 0.07 | 0.24 | 1.570 | 0.163 | 7.92 | 5.6 |
| 4.9 | 2.65 | 2.57 | 2.39 | 0.03 | 0.18 | -0.06 | 0.17 | 0.09 | 0.55 | -0.01 | -0.02 | 0.11 | 1.594 | 0.085 | 4.21 | 5.4 |
| 5.0 | 2.88 | 2.75 | 2.73 | 0.07 | 0.25 | -0.02 | 0.15 | 0.11 | 0.30 | -0.06 | 0.00 | 0.02 | 1.670 | 0.056 | 2.85 | 6.3 |
| 5.1 | 3.09 | 2.99 | 3.17 | 0.11 | 0.23 | 0.04 | 0.19 | 0.29 | 0.34 | -0.11 | 0.02 | -0.06 | 1.757 | 0.077 | 3.99 | 7.6 |
| 5.2 | 3.31 | 2.87 | 3.56 | 0.25 | 0.22 | 0.28 | 0.32 | 0.70 | 0.82 | -0.19 | -0.08 | -0.12 | 1.811 | 0.169 | 8.93 | 8.7 |
| 5.3 | 3.45 | 2.52 | 3.29 | 0.45 | 0.42 | 0.46 | 0.67 | 0.64 | 1.50 | -0.03 | -0.11 | 0.25 | 1.777 | 0.264 | 14.17 | 8.6 |
| 5.4 | 3.06 | 2.51 | 2.65 | 0.32 | 0.33 | 0.12 | 0.86 | 0.39 | 1.49 | 0.17 | 0.03 | 0.48 | 1.678 | 0.273 | 14.94 | 7.6 |
| 5.5 | 3.06 | 2.67 | 2.60 | 0.22 | 0.34 | -0.05 | 0.43 | 0.34 | 1.21 | 0.07 | -0.26 | 0.36 | 1.677 | 0.196 | 10.94 | 7.4 |
| 5.6 | 3.51 | 2.73 | 2.57 | 0.28 | 0.72 | -0.13 | 0.31 | 0.31 | 1.18 | -0.01 | -0.31 | 0.28 | 1.724 | 0.175 | 9.91 | 8.1 |
| 5.7 | 3.97 | 2.88 | 2.47 | 0.41 | 1.05 | -0.16 | 0.53 | 0.27 | 1.12 | -0.07 | -0.09 | 0.16 | 1.771 | 0.181 | 10.45 | 8.5 |
| 5.8 | 4.39 | 3.13 | 2.58 | 0.67 | 1.22 | -0.05 | 0.82 | 0.23 | 0.83 | -0.08 | 0.28 | 0.03 | 1.843 | 0.170 | 10.00 | 8.9 |
| 5.9 | 5.19 | 3.62 | 3.07 | 1.15 | 1.36 | 0.19 | 1.72 | 0.51 | 1.01 | 0.27 | 0.84 | 0.13 | 2.008 | 0.268 | 16.04 | 11.2 |
| 6.0 | 4.48 | 3.62 | 2.80 | 1.01 | 0.60 | 0.10 | 3.76 | 1.27 | 1.71 | 1.26 | 1.69 | 0.58 | 1.988 | 0.565 | 34.34 | 13.3 |
| 6.1 | 2.33 | 3.24 | 2.22 | 0.08 | -0.45 | -0.45 | 3.92 | 1.58 | 1.44 | 1.52 | 1.12 | 0.55 | 1.742 | 0.663 | 41.00 | 13.4 |
| 6.2 | 1.43 | 2.98 | 2.39 | -0.48 | -0.33 | -0.60 | 2.59 | 1.94 | 1.11 | 1.16 | 0.32 | 0.08 | 1.614 | 0.583 | 36.64 | 11.8 |
| 6.3 | 1.87 | 2.12 | 2.44 | -0.68 | 0.08 | -0.33 | 1.77 | 2.24 | 1.35 | 0.85 | 0.22 | -0.12 | 1.570 | 0.569 | 36.35 | 10.6 |
| 6.4 | 2.23 | 1.37 | 2.14 | -0.88 | 0.08 | -0.25 | 1.87 | 1.44 | 1.15 | 0.39 | 0.30 | -0.06 | 1.472 | 0.505 | 32.74 | 9.0 |
| 6.5 | 2.15 | 1.62 | 2.45 | -0.57 | 0.14 | -0.24 | 1.98 | 0.76 | 0.87 | 0.02 | 0.13 | -0.10 | 1.495 | 0.401 | 26.42 | 6.5 |
| 6.6 | 2.04 | 1.91 | 2.68 | -0.40 | 0.48 | -0.19 | 2.14 | 0.62 | 1.26 | 0.02 | 0.12 | -0.17 | 1.548 | 0.433 | 28.97 | 7.6 |
| 6.7 | 1.59 | 1.99 | 2.26 | -0.26 | 0.56 | -0.03 | 2.09 | 0.52 | 1.36 | -0.03 | 0.57 | -0.17 | 1.466 | 0.450 | 30.57 | 7.1 |
| 6.8 | 1.39 | 2.16 | 2.29 | -0.18 | 0.21 | 0.03 | 1.62 | 0.34 | 1.01 | 0.06 | 0.63 | -0.01 | 1.437 | 0.346 | 23.81 | 5.8 |
| 6.9 | 1.62 | 2.42 | 2.52 | -0.18 | 0.21 | -0.07 | 1.35 | 0.32 | 1.08 | 0.08 | 0.45 | 0.11 | 1.510 | 0.303 | 21.21 | 5.9 |
| 7.0 | 1.70 | 2.63 | 2.47 | -0.19 | 0.25 | -0.21 | 1.35 | 0.39 | 1.17 | 0.11 | 0.54 | 0.08 | 1.538 | 0.315 | 22.35 | 6.4 |
| 7.1 | 1.72 | 2.81 | 2.62 | -0.23 | 0.16 | -0.26 | 1.21 | 0.68 | 1.04 | 0.11 | 0.45 | -0.07 | 1.574 | 0.310 | 22.31 | 6.5 |
| 7.2 | 1.88 | 2.49 | 2.86 | -0.26 | 0.33 | -0.12 | 1.24 | 0.90 | 1.40 | 0.05 | 0.50 | -0.13 | 1.596 | 0.369 | 26.95 | 7.2 |
| 7.3 | 1.79 | 2.39 | 2.59 | -0.23 | 0.24 | -0.11 | 1.21 | 0.55 | 1.67 | -0.02 | 0.55 | 0.00 | 1.547 | 0.370 | 27.38 | 6.8 |
| 7.4 | 1.93 | 2.69 | 2.39 | -0.17 | 0.35 | -0.23 | 1.04 | 0.41 | 1.63 | -0.06 | 0.55 | -0.01 | 1.563 | 0.328 | 24.63 | 6.7 |
| 7.5 | 2.27 | 3.06 | 2.54 | -0.10 | 0.50 | -0.32 | 1.13 | 0.51 | 1.57 | -0.05 | 0.73 | -0.10 | 1.652 | 0.324 | 24.64 | 7.7 |
| 7.6 | 2.29 | 3.35 | 2.50 | -0.02 | 0.36 | -0.30 | 1.69 | 1.05 | 2.01 | 0.05 | 1.16 | -0.32 | 1.711 | 0.462 | 35.62 | 9.8 |
| 7.7 | 1.68 | 2.87 | 2.20 | -0.28 | -0.04 | -0.16 | 1.88 | 1.73 | 2.20 | 0.16 | 1.28 | -0.45 | 1.615 | 0.600 | 46.83 | 10.7 |
| 7.8 | 1.30 | 2.11 | 1.60 | -0.27 | -0.45 | 0.17 | 1.44 | 1.51 | 2.43 | -0.25 | 1.25 | -0.54 | 1.435 | 0.624 | 49.37 | 9.9 |
| 7.9 | 1.43 | 2.01 | 0.95 | 0.06 | -0.79 | 0.39 | 1.10 | 0.99 | 1.93 | -0.17 | 0.90 | -0.17 | 1.313 | 0.510 | 40.84 | 9.5 |
| 8.0 | 1.55 | 2.17 | 0.92 | 0.06 | -0.75 | 0.22 | 0.96 | 0.76 | 1.19 | 0.01 | 0.46 | 0.05 | 1.298 | 0.373 | 30.25 | 7.3 |
| 8.1 | 1.64 | 2.26 | 1.24 | -0.02 | -0.58 | 0.10 | 0.93 | 0.66 | 0.87 | 0.07 | 0.32 | 0.08 | 1.344 | 0.305 | 25.04 | 5.2 |
| 8.2 | 1.66 | 2.37 | 1.47 | -0.09 | -0.46 | 0.02 | 0.76 | 0.49 | 0.70 | 0.04 | 0.20 | 0.07 | 1.376 | 0.237 | 19.70 | 4.2 |
| 8.3 | 1.96 | 2.60 | 1.73 | -0.08 | -0.29 | -0.01 | 0.68 | 0.41 | 0.63 | -0.03 | 0.18 | 0.07 | 1.461 | 0.197 | 16.53 | 4.4 |
| 8.4 | 2.08 | 2.84 | 1.96 | 0.00 | -0.20 | -0.05 | 0.87 | 0.42 | 0.66 | -0.04 | 0.29 | 0.06 | 1.530 | 0.212 | 18.06 | 5.4 |
| 8.5 | 2.09 | 3.06 | 2.12 | 0.06 | -0.25 | -0.09 | 0.93 | 0.55 | 0.80 | 0.08 | 0.36 | 0.11 | 1.576 | 0.241 | 20.74 | 6.3 |
| 8.6 | 2.07 | 3.15 | 2.13 | -0.11 | -0.31 | -0.24 | 1.03 | 0.67 | 0.97 | 0.18 | 0.35 | 0.08 | 1.591 | 0.280 | 24.36 | 6.9 |
| 8.7 | 1.99 | 3.33 | 2.05 | -0.22 | -0.33 | -0.29 | 1.01 | 0.73 | 1.02 | 0.05 | 0.28 | -0.04 | 1.593 | 0.288 | 25.42 | 7.0 |
| 8.8 | 2.00 | 3.59 | 2.08 | -0.24 | -0.25 | -0.37 | 0.89 | 0.95 | 0.88 | -0.03 | 0.21 | -0.09 | 1.624 | 0.279 | 24.85 | 6.9 |
| 8.9 | 2.19 | 3.74 | 2.33 | -0.25 | -0.16 | -0.43 | 0.85 | 1.44 | 1.04 | -0.21 | 0.33 | -0.38 | 1.691 | 0.328 | 29.62 | 7.9 |
| 9.0 | 2.25 | 3.39 | 2.16 | -0.06 | -0.31 | -0.14 | 1.07 | 1.98 | 1.33 | -0.37 | 0.46 | -0.59 | 1.671 | 0.436 | 39.81 | 8.9 |
| 9.1 | 2.05 | 2.84 | 1.85 | 0.20 | -0.50 | 0.10 | 1.08 | 1.89 | 1.25 | -0.31 | 0.30 | -0.46 | 1.565 | 0.449 | 41.44 | 8.1 |
| 9.2 | 2.08 | 2.87 | 1.85 | 0.32 | -0.43 | 0.10 | 0.86 | 1.56 | 0.93 | -0.13 | 0.11 | -0.33 | 1.547 | 0.361 | 33.65 | 6.7 |
| 9.3 | 2.33 | 3.09 | 2.09 | 0.32 | -0.31 | 0.08 | 0.81 | 1.71 | 0.86 | 0.09 | 0.06 | -0.36 | 1.620 | 0.349 | 32.87 | 7.3 |
| 9.4 | 2.45 | 2.91 | 2.17 | 0.13 | -0.22 | 0.14 | 0.95 | 1.98 | 0.98 | 0.21 | 0.07 | -0.38 | 1.635 | 0.400 | 38.08 | 8.0 |
| 9.5 | 2.51 | 2.63 | 2.15 | 0.03 | -0.16 | 0.21 | 1.03 | 1.94 | 0.99 | 0.08 | 0.13 | -0.42 | 1.611 | 0.410 | 39.44 | 8.0 |
| 9.6 | 2.56 | 2.49 | 2.17 | 0.11 | -0.21 | 0.40 | 1.13 | 1.75 | 0.92 | 0.03 | 0.19 | -0.37 | 1.602 | 0.396 | 38.53 | 7.8 |
| 9.7 | 2.59 | 2.55 | 2.35 | 0.18 | -0.23 | 0.45 | 1.18 | 1.51 | 0.83 | 0.11 | 0.12 | -0.17 | 1.621 | 0.361 | 35.52 | 7.6 |
| 9.8 | 2.67 | 2.74 | 2.61 | 0.13 | -0.16 | 0.38 | 1.28 | 1.39 | 0.94 | 0.26 | 0.11 | -0.04 | 1.674 | 0.360 | 35.71 | 8.1 |
| 9.9 | 2.68 | 2.96 | 2.75 | -0.06 | -0.14 | 0.27 | 1.32 | 1.30 | 1.17 | 0.27 | 0.12 | -0.03 | 1.714 | 0.369 | 37.02 | 8.7 |
| 10.0 | 2.88 | 3.37 | 2.77 | -0.12 | -0.09 | 0.29 | 1.35 | 1.31 | 1.43 | 0.14 | 0.12 | -0.05 | 1.776 | 0.384 | 38.90 | 9.6 |
| 10.1 | 3.16 | 3.84 | 2.72 | -0.06 | 0.02 | 0.28 | 1.68 | 1.63 | 1.66 | 0.04 | 0.17 | 0.00 | 1.854 | 0.447 | 45.77 | 11.2 |
| 10.2 | 3.04 | 4.07 | 2.52 | 0.00 | -0.02 | 0.22 | 2.16 | 2.17 | 1.85 | 0.06 | 0.36 | 0.00 | 1.874 | 0.550 | 56.85 | 12.5 |
| 10.3 | 2.89 | 4.20 | 2.39 | 0.05 | -0.13 | 0.25 | 2.37 | 2.78 | 1.82 | 0.07 | 0.37 | -0.05 | 1.882 | 0.618 | 64.52 | 13.3 |
| 10.4 | 2.69 | 3.97 | 2.40 | 0.06 | -0.17 | 0.31 | 2.75 | 3.50 | 1.91 | 0.22 | 0.41 | 0.01 | 1.882 | 0.723 | 76.17 | 14.6 |
| 10.5 | 2.22 | 3.74 | 2.28 | -0.14 | -0.29 | 0.30 | 2.92 | 3.88 | 1.99 | 0.24 | 0.42 | 0.10 | 1.839 | 0.796 | 84.75 | 15.3 |
| 10.6 | 1.90 | 3.65 | 2.33 | -0.21 | -0.37 | 0.18 | 2.76 | 4.79 | 2.04 | 0.05 | 0.29 | 0.19 | 1.840 | 0.870 | 93.42 | 16.3 |
| 10.7 | 1.89 | 2.43 | 2.27 | -0.07 | -0.23 | 0.05 | 2.75 | 5.97 | 2.42 | -0.11 | 0.21 | 0.01 | 1.805 | 1.029 | 111.62 | 18.4 |
| 10.8 | 1.68 | 0.48 | 1.75 | 0.19 | -0.14 | 0.28 | 2.94 | 5.72 | 2.63 | -0.01 | 0.38 | -0.10 | 1.626 | 1.158 | 126.79 | 20.5 |
| 10.9 | 1.33 | -0.40 | 1.32 | 0.12 | -0.29 | 0.34 | 3.05 | 4.58 | 2.36 | 0.29 | 0.55 | 0.09 | 1.444 | 1.154 | 127.47 | 20.8 |
| 11.0 | 0.74 | -0.72 | 1.23 | -0.10 | -0.55 | 0.30 | 2.93 | 3.63 | 2.03 | 0.30 | 0.53 | 0.15 | 1.287 | 1.113 | 124.08 | 21.0 |
| 11.1 | 0.51 | -0.52 | 1.30 | -0.20 | -0.70 | 0.28 | 2.36 | 2.84 | 1.87 | 0.18 | 0.37 | 0.18 | 1.190 | 0.991 | 111.47 | 19.4 |
| 11.2 | 0.69 | -0.36 | 1.34 | -0.19 | -0.75 | 0.31 | 2.09 | 2.62 | 1.84 | 0.04 | 0.17 | 0.28 | 1.187 | 0.921 | 104.59 | 18.0 |
| 11.3 | 0.68 | -0.47 | 1.25 | -0.04 | -0.66 | 0.16 | 2.12 | 2.28 | 1.84 | -0.01 | 0.00 | 0.43 | 1.144 | 0.909 | 104.16 | 17.8 |
| 11.4 | 0.45 | -0.37 | 1.15 | 0.04 | -0.57 | -0.03 | 1.96 | 1.79 | 1.68 | 0.14 | -0.01 | 0.36 | 1.065 | 0.850 | 98.21 | 16.9 |
| 11.5 | 0.40 | -0.09 | 1.21 | -0.09 | -0.58 | -0.07 | 1.62 | 1.47 | 1.51 | 0.25 | -0.04 | 0.26 | 1.030 | 0.744 | 86.74 | 14.5 |
| 12.0 | 1.08 | 0.76 | 1.58 | -0.22 | -0.33 | -0.05 | 1.23 | 1.21 | 1.45 | -0.04 | -0.06 | -0.02 | 1.198 | 0.542 | 65.92 | 7.3 |
| 12.5 | 1.41 | 1.10 | 1.66 | -0.13 | -0.34 | 0.04 | 1.18 | 1.20 | 1.50 | 0.06 | -0.06 | 0.15 | 1.281 | 0.505 | 63.94 | 6.4 |
| 13.0 | 1.80 | 1.43 | 1.88 | -0.16 | -0.46 | 0.11 | 2.02 | 1.95 | 2.53 | 0.08 | -0.38 | -0.03 | 1.493 | 0.725 | 95.58 | 11.5 |
| 13.5 | 0.16 | 0.27 | -0.04 | 0.15 | 0.16 | -0.01 | 1.67 | 1.73 | 1.96 | -0.09 | -0.09 | 0.09 | 0.981 | 0.910 | 124.56 | 17.4 |
| 14.0 | 0.59 | 0.52 | 0.35 | 0.01 | 0.09 | -0.10 | 0.93 | 1.11 | 1.15 | 0.00 | -0.07 | 0.08 | 0.910 | 0.584 | 82.86 | 8.9 |
| 14.5 | 1.04 | 0.78 | 0.71 | -0.01 | -0.05 | -0.08 | 1.02 | 1.11 | 1.15 | -0.01 | 0.02 | -0.07 | 1.055 | 0.518 | 76.11 | 6.2 |
| 15.0 | 1.00 | 0.71 | 0.64 | 0.02 | -0.09 | 0.04 | 1.33 | 1.06 | 1.27 | -0.04 | -0.16 | 0.06 | 1.057 | 0.577 | 87.70 | 7.5 |
| 15.5 | 0.58 | 0.74 | 0.59 | 0.05 | 0.03 | -0.02 | 1.25 | 1.29 | 1.05 | 0.00 | -0.11 | -0.06 | 0.998 | 0.600 | 94.19 | 8.3 |
| 16.0 | 0.64 | 0.78 | 0.75 | -0.04 | -0.02 | 0.01 | 1.05 | 1.03 | 0.90 | 0.01 | -0.05 | 0.00 | 0.987 | 0.503 | 81.51 | 6.0 |
| 16.5 | 0.63 | 0.71 | 0.80 | -0.04 | 0.00 | 0.00 | 0.99 | 1.07 | 0.95 | -0.02 | -0.03 | 0.01 | 0.985 | 0.509 | 85.16 | 6.2 |
| 17.0 | 0.70 | 0.57 | 0.79 | -0.03 | -0.06 | 0.02 | 0.93 | 1.02 | 0.98 | -0.06 | -0.09 | 0.03 | 0.971 | 0.504 | 86.83 | 6.2 |
| 17.5 | 0.77 | 0.65 | 0.75 | 0.04 | 0.03 | -0.01 | 0.95 | 0.93 | 1.01 | -0.01 | -0.08 | -0.03 | 0.981 | 0.490 | 86.84 | 5.8 |
| 18.0 | 0.66 | 0.64 | 0.66 | 0.01 | 0.00 | 0.04 | 0.93 | 0.95 | 0.92 | 0.01 | -0.03 | -0.01 | 0.946 | 0.492 | 89.81 | 6.1 |
| 18.5 | 0.66 | 0.65 | 0.72 | 0.00 | 0.01 | 0.01 | 0.83 | 0.85 | 0.88 | 0.02 | -0.03 | 0.06 | 0.940 | 0.454 | 85.10 | 5.3 |
| 19.0 | 0.69 | 0.65 | 0.73 | -0.02 | -0.01 | 0.01 | 0.84 | 0.82 | 0.92 | 0.01 | -0.02 | 0.01 | 0.947 | 0.454 | 87.42 | 5.2 |
| 19.5 | 0.66 | 0.62 | 0.63 | -0.02 | -0.01 | 0.00 | 0.87 | 0.84 | 0.92 | 0.01 | -0.03 | 0.05 | 0.929 | 0.473 | 93.47 | 5.8 |
| 20.0 | 0.63 | 0.60 | 0.58 | -0.02 | 0.01 | -0.01 | 0.83 | 0.80 | 0.83 | 0.01 | -0.05 | 0.02 | 0.899 | 0.455 | 92.29 | 5.7 |
| 20.5 | 0.67 | 0.58 | 0.57 | -0.03 | 0.01 | -0.02 | 0.77 | 0.71 | 0.76 | 0.00 | -0.02 | 0.02 | 0.886 | 0.422 | 87.76 | 5.2 |
| 21.0 | 0.60 | 0.60 | 0.57 | 0.00 | 0.02 | -0.03 | 0.82 | 0.73 | 0.74 | -0.02 | -0.03 | -0.01 | 0.883 | 0.433 | 92.16 | 5.4 |
| 21.5 | 0.56 | 0.58 | 0.56 | -0.02 | 0.03 | 0.01 | 0.77 | 0.67 | 0.72 | -0.01 | -0.01 | 0.02 | 0.862 | 0.419 | 91.29 | 5.3 |
| 22.0 | 0.54 | 0.59 | 0.53 | 0.01 | 0.00 | -0.03 | 0.72 | 0.66 | 0.69 | -0.01 | 0.01 | 0.00 | 0.848 | 0.409 | 91.26 | 5.3 |
| 22.5 | 0.53 | 0.55 | 0.53 | -0.01 | 0.02 | 0.00 | 0.67 | 0.64 | 0.64 | 0.00 | 0.00 | 0.01 | 0.831 | 0.391 | 89.15 | 5.2 |
| 23.0 | 0.51 | 0.57 | 0.51 | 0.00 | -0.01 | -0.01 | 0.66 | 0.60 | 0.62 | -0.01 | 0.00 | 0.00 | 0.823 | 0.382 | 89.09 | 5.1 |
| 23.5 | 0.50 | 0.57 | 0.52 | 0.00 | 0.01 | 0.00 | 0.63 | 0.63 | 0.59 | 0.01 | 0.00 | 0.01 | 0.819 | 0.376 | 89.57 | 5.1 |
| 24.0 | 0.51 | 0.54 | 0.50 | 0.00 | 0.01 | -0.01 | 0.59 | 0.60 | 0.56 | -0.01 | 0.00 | 0.01 | 0.806 | 0.362 | 88.17 | 5.0 |
| 24.5 | 0.46 | 0.50 | 0.49 | 0.00 | 0.01 | 0.00 | 0.57 | 0.56 | 0.52 | -0.01 | 0.01 | 0.01 | 0.778 | 0.354 | 87.85 | 5.3 |
| 25.0 | 0.47 | 0.49 | 0.50 | -0.01 | 0.01 | -0.01 | 0.51 | 0.52 | 0.49 | 0.00 | 0.01 | 0.02 | 0.769 | 0.330 | 83.63 | 5.0 |

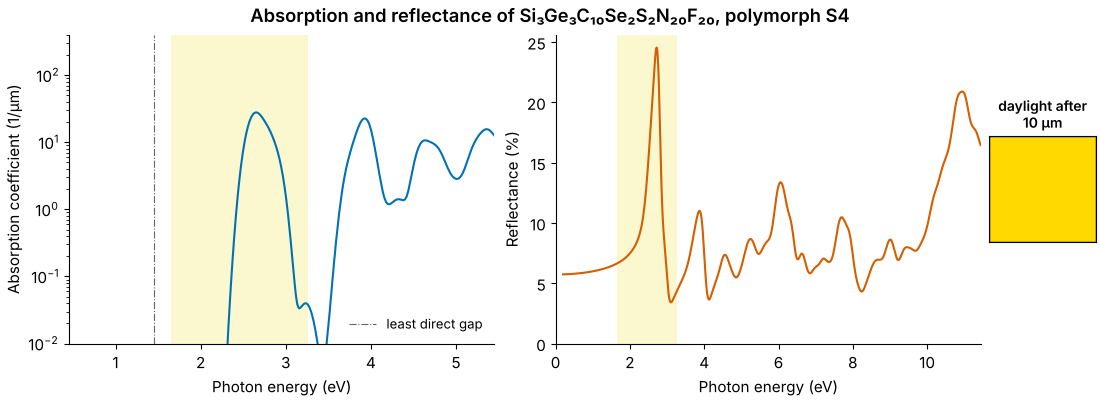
The absorption coefficient of the mean permittivity (left), and the reflectance face on as a mean over polarisations, smoothed by 0.05 eV (middle), moved up by 0.56 eV to HSE06's gap. Yellow marks the visible range. The square is the colour of daylight after 10 µm of the crystal, with no loss to reflection.

Daylight that has passed 10 µm of the crystal has the CIELAB coordinates L* 90, a* 7, b* 140, which is yellow. With no shift it has L* 24, a* 95, b* -112, which is dark violet. Daylight and the eye are the CIE's standards, D65 and the observer of 1931.

These are the most prominent peaks of the mean ε₂ between bands below 11 eV, after smoothing by 0.1 eV. The shares are those of the transitions within 0.25 eV of each, by the shells on which they start and end.

| Energy (eV) | ε₂ | Largest shares |
| --- | --- | --- |
| 2.64 | 2.69 | Se p → C p 31% and C p → C p 15% |
| 3.90 | 1.27 | Se p → C p 31% and S p → C p 8% |
| 4.66 | 0.62 | C p → N p 18%, C p → C p 15% and Se p → C p 9% |
| 6.10 | 2.09 | C p → N p 10% |
| 7.72 | 1.74 | F p → N p 10% and C p → N p 9% |
| 10.76 | 3.59 | N p → N p 26% and F p → N p 24% |

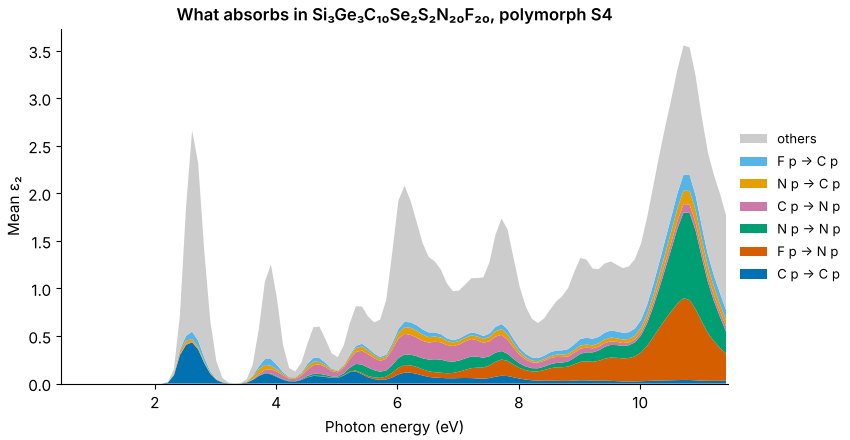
The mean ε₂, moved up by 0.56 eV to HSE06's gap, smoothed by 0.1 eV and split by the shells on which its transitions start and end. The shares are those at the coarser mesh's points, by the states' weights in the atoms' spheres.

#### Energy loss and films

A fast electron loses energy in proportion to −Im(1/ε), which peaks at a plasmon, where ε₁ passes through zero. A peak at which ε₁ stays far from zero comes from transitions between bands, and the main plasmon can lie above the range shown. Local fields, which are left out, move such peaks, and transitions above 30 eV count here only by their static part. The curve is highest near the end of its range, and isn't reliable there, since local fields can damp such a rise strongly and the calculated bands are running out.

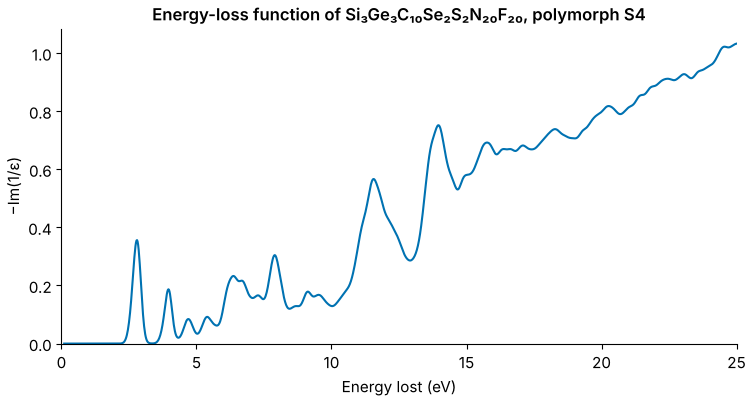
The loss function of the mean permittivity, as fast electrons would see it at small angles, moved up by 0.56 eV to HSE06's gap, smoothed by 0.1 eV.

| Peak (eV) | −Im(1/ε) | ε₁ there | ε₂ there |
| --- | --- | --- | --- |
| 2.80 | 0.36 | 1.01 | 1.31 |
| 3.96 | 0.19 | 1.73 | 1.50 |
| 7.90 | 0.30 | 1.46 | 1.34 |
| 11.56 | 0.57 | 0.62 | 1.42 |
| 13.96 | 0.75 | 0.43 | 1.10 |

A free-standing film of thickness d passes the share |(1 − r²) e^(iδ) / (1 − r² e^(2iδ))|² of the light, with r = (√ε − 1)/(√ε + 1) and δ = 2π √ε d/λ. The table gives it in %, for the mean permittivity.

| Wavelength (nm) | 50 nm | 200 nm | 1000 nm |
| --- | --- | --- | --- |
| 193 | 21.0 | 0.2 | 0.0 |
| 248 | 73.2 | 48.8 | 5.1 |
| 355 | 79.1 | 94.6 | 86.6 |
| 405 | 91.5 | 87.4 | 70.3 |
| 486 | 26.9 | 2.7 | 0.0 |
| 589 | 79.9 | 87.2 | 98.2 |
| 656 | 84.7 | 99.0 | 83.5 |
| 1064 | 94.2 | 80.8 | 96.7 |
| 1550 | 97.2 | 79.9 | 96.6 |
| 2500 | 98.9 | 87.7 | 85.0 |

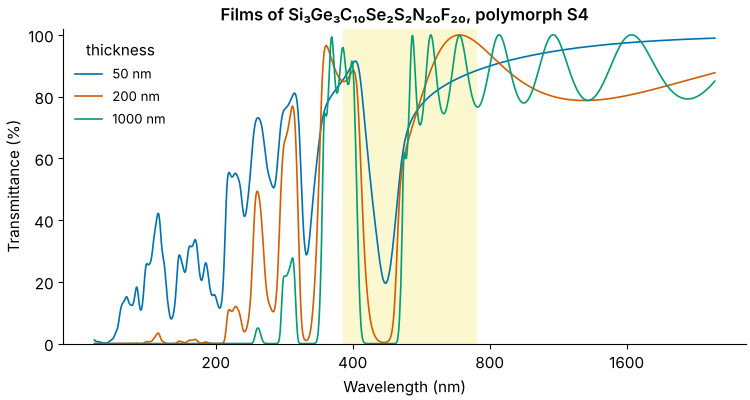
The transmittance of free-standing films of fine grains, with their interference fringes, moved up by 0.56 eV to HSE06's gap. Yellow marks the visible range.

#### Refractive index

Under the gap the principal indices are the roots of the tensor's eigenvalues, and the birefringence is the greatest less the least. The lattice's part, which lowers the index in the infrared, is left out.

| Wavelength (nm) | Least | Middle | Greatest | Mean | Birefringence |
| --- | --- | --- | --- | --- | --- |
| 1064 | 1.551 | 1.635 | 1.777 | 1.654 | 0.226 |
| 1550 | 1.544 | 1.622 | 1.752 | 1.639 | 0.208 |
| 2500 | 1.541 | 1.615 | 1.741 | 1.632 | 0.200 |
| 5000 | 1.539 | 1.612 | 1.735 | 1.629 | 0.196 |

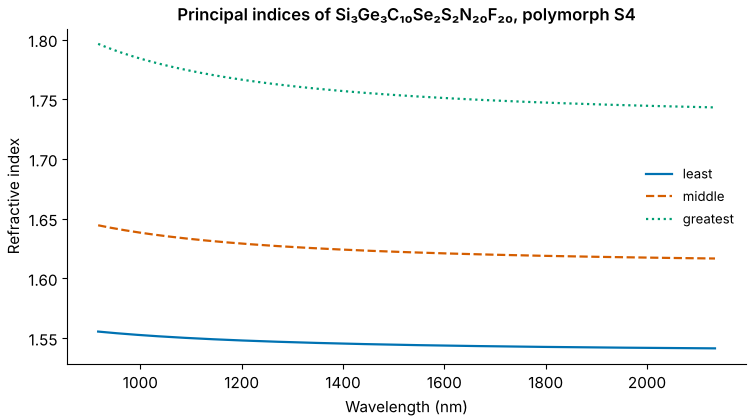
The three principal refractive indices where the crystal doesn't absorb by direct transitions, moved up by 0.56 eV to HSE06's gap. The lattice's part is left out.

Up to 1.09 eV the mean permittivity fits Sellmeier's form n² = 2.1367 + 0.5198 λ²/(λ² − 0.16442), with λ in µm, and misses by 8.5e-06 as a root mean square. From it come the group index, n − λ dn/dλ, and the dispersion of the group velocity, λ³/(2πc²) d²n/dλ². The lattice's part, which turns the dispersion negative in the infrared, is left out.

| Wavelength (nm) | Index | Group index | Dispersion (fs²/mm) |
| --- | --- | --- | --- |
| 1550 | 1.642 | 1.667 | 225 |
| 2500 | 1.634 | 1.643 | 121 |

#### Excitons

The gap is indirect, so this is the exciton between the two band edges, and not the one that light makes directly. The band structure's run gave the edges' curvatures along x, y and z, as inverse masses in units of the free electron's: 8.341, 0.000, 0.000 for holes and 0.052, 0.451, 0.000 for electrons. Their means are 2.780 and 0.168, so the reduced mass is μ = 1/(2.780 + 0.168) = 0.339. With the electronic permittivity ε = 2.66, the hydrogen model binds an exciton by 13.606 eV × μ/ε² = 654 meV, at a radius of 0.529 Å × ε/μ = 4.1 Å. That radius is under 8 Å, the least at which the model is trusted here, so the number only says that the exciton is tightly bound.

#### As a solar absorber

A film of thickness d with a mirror behind it absorbs the share 1 − exp(−2αd) of each energy in the standard spectrum AM1.5G (ASTM G173, 1000 W/m²), which gives its short-circuit current J. Its dark current is taken as the emission of a perfect absorber with its gap of 1.3541 eV, without spin–orbit coupling, at 300 K: J₀ = 2πq (kT)³ (x² + 2x + 2) exp(−x)/(h³c²) = 1.39e-17 mA/cm², with q the electron's charge and x the gap over kT. So a weak edge lowers the current, and isn't allowed to raise the open-circuit voltage, V = kT ln(J/J₀ + 1)/q. The efficiency is the greatest power on the diode's curve, J × V × the fill factor, over the sunlight's. All the sunlight above the gap would give 34.5 mA/cm² and 33.7%, which is Shockley and Queisser's limit. Defects, reflection and transport are left out.

| Thickness (nm) | J (mA/cm²) | Share of the light above the gap (%) | V (V) | Fill factor | Efficiency (%) |
| --- | --- | --- | --- | --- | --- |
| 50 | 3.79 | 11 | 1.038 | 0.885 | 3.5 |
| 100 | 4.71 | 14 | 1.043 | 0.886 | 4.4 |
| 200 | 5.36 | 16 | 1.047 | 0.886 | 5.0 |
| 500 | 6.04 | 17 | 1.050 | 0.886 | 5.6 |
| 1000 | 6.48 | 19 | 1.052 | 0.887 | 6.0 |
| 2000 | 6.90 | 20 | 1.053 | 0.887 | 6.4 |
| 5000 | 7.49 | 22 | 1.055 | 0.887 | 7.0 |

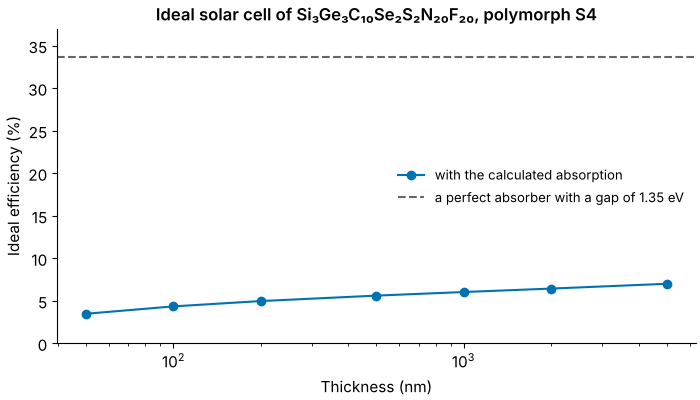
An ideal solar cell's efficiency against the film's thickness, with two passes of the light and a perfect absorber's dark current.

#### Error bars

Each value was found again from the coarser mesh's spectrum, and with the gap raised by its own error bar. Its error bar is the root of the sum of the two changes' squares. That covers the sampling of the Brillouin zone alone. The last column has each value with r²SCAN+rVV10's own gap, and so shows how much it hangs on the functional. Neither covers excitons, local fields or the lattice's motion.

|  | Finer mesh | Coarser mesh | Gap raised by its error bar | ± | With no shift |
| --- | --- | --- | --- | --- | --- |
| Mean electronic permittivity after the shift | 2.656 | 3.516 | 2.640 | 0.859 | 2.816 |
| Least principal permittivity | 2.367 | 2.450 | 2.356 | 0.084 | 2.465 |
| Greatest principal permittivity | 3.006 | 5.501 | 2.982 | 2.495 | 3.240 |
| Mean index at 1064 nm | 1.6541 | 1.9839 | 1.6473 | 0.3298 | – |
| Birefringence at 1064 nm without local fields | 0.2262 | 1.1606 | 0.2203 | 0.9344 | – |
| Energy at which absorption first reaches 1 per µm (eV) | 2.421 | 1.666 | 2.489 | 0.759 | 1.865 |
| Absorption 0.5 eV above the least direct gap (1/µm) | 0.00 | 58.01 | 0.00 | 58.01 | 0.00 |
| Absorption 1 eV above the least direct gap (1/µm) | 2.60 | 0.00 | 2.64 | 2.60 | 1.95 |
| Ideal solar efficiency of a 500 nm film (%) | 5.62 | 16.59 | 5.35 | 10.98 | 5.65 |
| Ideal solar efficiency of a 2 µm film (%) | 6.44 | 18.36 | 6.12 | 11.93 | 6.65 |
| Solar limit of a perfect absorber with the same gap (%) | 33.65 | 33.65 | 33.11 | 0.55 | 25.77 |
| Reflectance at 589 nm (%) | 7.90 | 37.24 | 7.56 | 29.34 | 23.41 |

The error bar of HSE06's gaps is the 0.0693 eV between its two meshes, and covers the mesh alone.

#### Limits

The least gap is 0.10 eV under the least direct one, and absorption between the two, which needs a phonon, is left out.

The shift rests on HSE06. Another hybrid can give another gap, which the error bars don't cover.

The exciton's radius is too small for the hydrogen model, so its binding is only a rough size.

Local fields differ between the axes, so they can change the birefringence by far more than its error bar here. A self-consistent response to a field includes them, and this spectrum doesn't.

Gaussians at a few k-points give the absorption just above the edge as separate bumps, and what they spill under the least direct gap is cut from ε₂ but kept in ε₁. So the onset and any thin film's efficiency are rough.



Further known sources of error: the limited number of empty bands.

## Carrier masses of Si3Ge3C10Se2S2N20F20 (S4)

The bands are VASP's, in r²SCAN, with a Hubbard U where the polymorph has one.

The values are those of state S4, which stands for the polymorph.

### The bands

The cell, in Å, is the one relaxed in r²SCAN+rVV10, with 60 atoms. Tensors below are in its Cartesian frame, directions in square brackets are the nearest short multiples of its vectors, within 8°, and k-points are fractions of its reciprocal vectors.

```
    6.4703    -0.0153    -0.0030
   -1.8487     8.1833     0.0200
   -0.7845    -0.8677    19.3120
```

The density was found in r²SCAN without spin–orbit coupling, in VASP, with plane waves to 500 eV on a 4×3×2 mesh. rVV10, which serves the forces, is left out.

VASP printed these iterations, with the energy, its change and the residuals:

```
       N       E                     dE             d eps       ncg     rms          rms(c)
DAV:   1    -0.525177543947E+03   -0.52518E+03   -0.93894E+00  9416   0.184E+01    0.446E+00
DAV:   2    -0.525086646858E+03    0.90897E-01   -0.71424E-01 10104   0.488E+00    0.337E+00
DAV:   3    -0.525089747577E+03   -0.31007E-02   -0.26652E-01 10560   0.246E+00    0.113E+00
DAV:   4    -0.525087076369E+03    0.26712E-02   -0.61032E-02 10064   0.174E+00    0.391E-01
DAV:   5    -0.525086679603E+03    0.39677E-03   -0.70960E-03 10296   0.452E-01    0.169E-01
DAV:   6    -0.525086739381E+03   -0.59779E-04   -0.12150E-03 10624   0.230E-01    0.101E-01
DAV:   7    -0.525086908825E+03   -0.16944E-03   -0.46941E-04  6488   0.100E-01    0.472E-02
DAV:   8    -0.525086882825E+03    0.26000E-04   -0.10245E-04  4672   0.760E-02    0.252E-02
DAV:   9    -0.525086817205E+03    0.65621E-04   -0.85824E-05  4144   0.363E-02    0.163E-02
DAV:  10    -0.525086806565E+03    0.10640E-04   -0.36209E-05  4160   0.449E-02
   1 F= -.52508681E+03 E0= -.52508681E+03  d E =-.355080E-25
```

Transport needs the bands' slopes within a few kT of each edge, which a uniform mesh smooths over where a valley is narrow. So the levels were found on an 8×6×2 mesh, and its spacing was then halved at some of the places where a band bends sharply near an edge, the sharpest first. That gave 336 distinct k-points, 52 of them on the uniform mesh. 1 valence and 2 conduction bands come within 1.2 eV of the edges, and BoltzTraP2 fitted each by a Fourier series that reaches 186 Å in real space. The density, the levels and the fit took 17086 s on 16 CPUs (AMD EPYC).

These are the levels in eV that VASP returned at the 160 k-points that come nearest to either edge, with the nearest first. V1 is the highest valence level and C1 the lowest conduction level.

| k | V1 | C1 | C2 |
| --- | --- | --- | --- |
| (0.5, 0.167, 0) | 0.5974 | 1.4248 | 1.8871 |
| (0.5, 0.167, 0.5) | 0.5974 | 1.4248 | 1.8870 |
| (0.5, 0.333, 0) | 0.5974 | 1.4843 | 1.8846 |
| (0.5, 0.333, 0.5) | 0.5974 | 1.4843 | 1.8846 |
| (0.5, 0.5, 0) | 0.5974 | 1.5144 | 1.8834 |
| (0.5, 0.5, 0.5) | 0.5974 | 1.5144 | 1.8834 |
| (0.5, 0.167, −0.25) | 0.5974 | 1.4248 | 1.8871 |
| (0.5, 0.25, 0) | 0.5974 | 1.4545 | 1.8858 |
| (0.5, 0.25, 0.25) | 0.5974 | 1.4545 | 1.8858 |
| (0.5, 0.25, 0.5) | 0.5974 | 1.4545 | 1.8858 |
| (0.5, 0.25, −0.25) | 0.5974 | 1.4545 | 1.8858 |
| (0.5, 0.333, 0.25) | 0.5974 | 1.4843 | 1.8846 |
| (0.5, 0.333, −0.25) | 0.5974 | 1.4843 | 1.8846 |
| (0.5, 0.417, 0) | 0.5974 | 1.5063 | 1.8838 |
| (0.5, 0.417, 0.25) | 0.5974 | 1.5063 | 1.8838 |
| (0.5, 0.417, 0.5) | 0.5974 | 1.5063 | 1.8838 |
| (0.5, 0.417, −0.25) | 0.5974 | 1.5063 | 1.8838 |
| (0.5, 0.5, 0.25) | 0.5974 | 1.5144 | 1.8834 |
| (0.5, 0.208, 0) | 0.5974 | 1.4391 | 1.8865 |
| (0.5, 0.208, 0.125) | 0.5974 | 1.4391 | 1.8865 |
| (0.5, 0.208, 0.25) | 0.5974 | 1.4391 | 1.8865 |
| (0.5, 0.208, 0.375) | 0.5974 | 1.4391 | 1.8865 |
| (0.5, 0.208, 0.5) | 0.5974 | 1.4391 | 1.8865 |
| (0.5, 0.208, −0.375) | 0.5974 | 1.4391 | 1.8865 |
| (0.5, 0.208, −0.25) | 0.5974 | 1.4391 | 1.8865 |
| (0.5, 0.208, −0.125) | 0.5974 | 1.4391 | 1.8865 |
| (0.5, 0.25, 0.125) | 0.5974 | 1.4545 | 1.8858 |
| (0.5, 0.25, 0.375) | 0.5974 | 1.4545 | 1.8858 |
| (0.5, 0.25, −0.375) | 0.5974 | 1.4545 | 1.8858 |
| (0.5, 0.25, −0.125) | 0.5974 | 1.4545 | 1.8858 |
| (0.5, 0.292, 0) | 0.5974 | 1.4699 | 1.8852 |
| (0.5, 0.292, 0.125) | 0.5974 | 1.4699 | 1.8852 |
| (0.5, 0.292, 0.25) | 0.5974 | 1.4699 | 1.8852 |
| (0.5, 0.292, 0.375) | 0.5974 | 1.4699 | 1.8852 |
| (0.5, 0.292, 0.5) | 0.5974 | 1.4699 | 1.8852 |
| (0.5, 0.292, −0.375) | 0.5974 | 1.4699 | 1.8852 |
| (0.5, 0.292, −0.25) | 0.5974 | 1.4699 | 1.8852 |
| (0.5, 0.292, −0.125) | 0.5974 | 1.4699 | 1.8852 |
| (0.5, 0.333, 0.125) | 0.5974 | 1.4843 | 1.8847 |
| (0.5, 0.333, 0.375) | 0.5974 | 1.4843 | 1.8846 |
| (0.5, 0.333, −0.375) | 0.5974 | 1.4843 | 1.8846 |
| (0.5, 0.333, −0.125) | 0.5974 | 1.4843 | 1.8846 |
| (0.5, 0.375, 0) | 0.5974 | 1.4968 | 1.8841 |
| (0.5, 0.375, 0.125) | 0.5974 | 1.4968 | 1.8841 |
| (0.5, 0.375, 0.25) | 0.5974 | 1.4967 | 1.8842 |
| (0.5, 0.375, 0.375) | 0.5974 | 1.4967 | 1.8842 |
| (0.5, 0.375, 0.5) | 0.5974 | 1.4967 | 1.8842 |
| (0.5, 0.375, −0.375) | 0.5974 | 1.4967 | 1.8841 |
| (0.5, 0.375, −0.25) | 0.5974 | 1.4968 | 1.8841 |
| (0.5, 0.375, −0.125) | 0.5974 | 1.4968 | 1.8841 |
| (0.5, 0.417, 0.125) | 0.5974 | 1.5063 | 1.8838 |
| (0.5, 0.417, 0.375) | 0.5974 | 1.5063 | 1.8838 |
| (0.5, 0.417, −0.375) | 0.5974 | 1.5063 | 1.8838 |
| (0.5, 0.417, −0.125) | 0.5974 | 1.5063 | 1.8838 |
| (0.5, 0.458, 0) | 0.5974 | 1.5123 | 1.8835 |
| (0.5, 0.458, 0.125) | 0.5974 | 1.5123 | 1.8835 |
| (0.5, 0.458, 0.25) | 0.5974 | 1.5123 | 1.8835 |
| (0.5, 0.458, 0.375) | 0.5974 | 1.5123 | 1.8835 |
| (0.5, 0.458, 0.5) | 0.5974 | 1.5123 | 1.8835 |
| (0.5, 0.458, −0.375) | 0.5974 | 1.5123 | 1.8835 |
| (0.5, 0.458, −0.25) | 0.5974 | 1.5123 | 1.8835 |
| (0.5, 0.458, −0.125) | 0.5974 | 1.5123 | 1.8835 |
| (0.5, 0.5, 0.125) | 0.5974 | 1.5144 | 1.8834 |
| (0.5, 0.5, 0.375) | 0.5974 | 1.5144 | 1.8834 |
| (0.5, 0, 0) | 0.5973 | 1.3952 | 1.8882 |
| (0.5, 0, 0.5) | 0.5973 | 1.3952 | 1.8882 |
| (0.5, 0, 0.25) | 0.5973 | 1.3952 | 1.8882 |
| (0.5, 0.083, 0) | 0.5973 | 1.4031 | 1.8879 |
| (0.5, 0.083, 0.25) | 0.5973 | 1.4031 | 1.8879 |
| (0.5, 0.083, 0.5) | 0.5973 | 1.4031 | 1.8879 |
| (0.5, 0.083, −0.25) | 0.5973 | 1.4032 | 1.8879 |
| (0.5, 0.167, 0.25) | 0.5973 | 1.4248 | 1.8870 |
| (0.5, 0, 0.125) | 0.5973 | 1.3952 | 1.8882 |
| (0.5, 0, 0.375) | 0.5973 | 1.3952 | 1.8882 |
| (0.5, 0.042, 0) | 0.5973 | 1.3972 | 1.8881 |
| (0.5, 0.042, 0.125) | 0.5973 | 1.3972 | 1.8882 |
| (0.5, 0.042, 0.25) | 0.5973 | 1.3972 | 1.8882 |
| (0.5, 0.042, 0.375) | 0.5973 | 1.3972 | 1.8882 |
| (0.5, 0.042, 0.5) | 0.5973 | 1.3972 | 1.8882 |
| (0.5, 0.042, −0.375) | 0.5973 | 1.3972 | 1.8882 |
| (0.5, 0.042, −0.25) | 0.5973 | 1.3972 | 1.8882 |
| (0.5, 0.042, −0.125) | 0.5973 | 1.3972 | 1.8882 |
| (0.5, 0.083, 0.125) | 0.5973 | 1.4031 | 1.8879 |
| (0.5, 0.083, 0.375) | 0.5973 | 1.4031 | 1.8879 |
| (0.5, 0.083, −0.375) | 0.5973 | 1.4031 | 1.8879 |
| (0.5, 0.083, −0.125) | 0.5973 | 1.4031 | 1.8879 |
| (0.5, 0.125, 0) | 0.5973 | 1.4125 | 1.8875 |
| (0.5, 0.125, 0.125) | 0.5973 | 1.4125 | 1.8875 |
| (0.5, 0.125, 0.25) | 0.5973 | 1.4125 | 1.8875 |
| (0.5, 0.125, 0.375) | 0.5973 | 1.4125 | 1.8875 |
| (0.5, 0.125, 0.5) | 0.5973 | 1.4125 | 1.8875 |
| (0.5, 0.125, −0.125) | 0.5973 | 1.4125 | 1.8876 |
| (0, 0, 0) | −0.6651 | 1.3875 | 2.8533 |
| (0, 0, 0.5) | −0.6651 | 1.3875 | 2.8532 |
| (0.125, 0, 0) | −0.6790 | 1.3887 | 2.8689 |
| (0.125, 0, 0.5) | −0.6789 | 1.3887 | 2.8689 |
| (0.25, 0, 0.5) | −0.3773 | 1.3915 | 2.8288 |
| (0.25, 0, 0) | −0.3773 | 1.3916 | 2.8287 |
| (0.375, 0, 0.5) | 0.2217 | 1.3941 | 2.2475 |
| (0.375, 0, 0) | 0.2217 | 1.3942 | 2.2475 |
| (0.438, 0, 0.5) | 0.4837 | 1.3949 | 1.9974 |
| (0.438, 0, −0.25) | 0.4837 | 1.3949 | 1.9974 |
| (0.438, 0, 0) | 0.4837 | 1.3950 | 1.9974 |
| (0.438, 0, 0.25) | 0.4837 | 1.3950 | 1.9974 |
| (0.469, 0, 0.125) | 0.5670 | 1.3951 | 1.9174 |
| (0.469, 0, 0.25) | 0.5670 | 1.3951 | 1.9174 |
| (0.469, 0, 0.375) | 0.5670 | 1.3951 | 1.9174 |
| (0.469, 0, 0.5) | 0.5670 | 1.3951 | 1.9174 |
| (0.469, 0, −0.375) | 0.5670 | 1.3951 | 1.9174 |
| (0.469, 0, −0.25) | 0.5670 | 1.3951 | 1.9174 |
| (0.469, 0, 0) | 0.5670 | 1.3952 | 1.9174 |
| (0.469, 0, −0.125) | 0.5670 | 1.3952 | 1.9174 |
| (0.469, 0.042, 0.375) | 0.5671 | 1.3970 | 1.9173 |
| (0.469, 0.042, 0) | 0.5671 | 1.3971 | 1.9173 |
| (0.469, 0.042, 0.125) | 0.5671 | 1.3971 | 1.9173 |
| (0.469, 0.042, 0.25) | 0.5671 | 1.3971 | 1.9173 |
| (0.469, 0.042, 0.5) | 0.5671 | 1.3971 | 1.9173 |
| (0.469, 0.042, −0.375) | 0.5671 | 1.3971 | 1.9173 |
| (0.469, 0.042, −0.25) | 0.5671 | 1.3971 | 1.9173 |
| (0.469, 0.042, −0.125) | 0.5671 | 1.3971 | 1.9173 |
| (0.469, −0.042, −0.375) | 0.5669 | 1.3972 | 1.9174 |
| (0.469, −0.042, 0) | 0.5669 | 1.3973 | 1.9174 |
| (0.469, −0.042, 0.125) | 0.5669 | 1.3973 | 1.9174 |
| (0.469, −0.042, 0.5) | 0.5669 | 1.3973 | 1.9174 |
| (0.469, −0.042, −0.25) | 0.5669 | 1.3973 | 1.9174 |
| (0.469, −0.042, −0.125) | 0.5669 | 1.3973 | 1.9174 |
| (0.438, 0.083, 0.25) | 0.4840 | 1.4024 | 1.9969 |
| (0.438, 0.083, 0) | 0.4840 | 1.4025 | 1.9969 |
| (0.438, 0.083, 0.5) | 0.4840 | 1.4025 | 1.9969 |
| (0.438, 0.083, −0.25) | 0.4840 | 1.4025 | 1.9969 |
| (0.469, 0.083, 0) | 0.5672 | 1.4029 | 1.9170 |
| (0.469, 0.083, 0.125) | 0.5672 | 1.4029 | 1.9170 |
| (0.469, 0.083, 0.25) | 0.5671 | 1.4029 | 1.9170 |
| (0.469, 0.083, 0.375) | 0.5672 | 1.4029 | 1.9170 |
| (0.469, 0.083, 0.5) | 0.5672 | 1.4029 | 1.9170 |
| (0.469, 0.083, −0.375) | 0.5672 | 1.4029 | 1.9170 |
| (0.438, −0.083, 0) | 0.4834 | 1.4032 | 1.9974 |
| (0.438, −0.083, 0.25) | 0.4834 | 1.4032 | 1.9974 |
| (0.438, −0.083, 0.5) | 0.4834 | 1.4032 | 1.9974 |
| (0.438, −0.083, −0.25) | 0.4834 | 1.4032 | 1.9974 |
| (0.469, −0.083, 0) | 0.5668 | 1.4032 | 1.9172 |
| (0.469, −0.083, 0.5) | 0.5669 | 1.4032 | 1.9173 |
| (0.469, −0.083, −0.375) | 0.5669 | 1.4032 | 1.9172 |
| (0.469, −0.083, −0.25) | 0.5669 | 1.4032 | 1.9172 |
| (0.469, −0.083, −0.125) | 0.5668 | 1.4032 | 1.9172 |
| (0.469, −0.083, 0.125) | 0.5668 | 1.4033 | 1.9173 |
| (0.469, 0.125, 0) | 0.5672 | 1.4122 | 1.9165 |
| (0.469, 0.125, 0.125) | 0.5672 | 1.4122 | 1.9165 |
| (0.469, 0.125, 0.25) | 0.5672 | 1.4122 | 1.9165 |
| (0.469, 0.125, 0.375) | 0.5672 | 1.4122 | 1.9165 |
| (0.469, 0.125, 0.5) | 0.5672 | 1.4122 | 1.9165 |
| (0.469, 0.125, −0.375) | 0.5672 | 1.4122 | 1.9165 |
| (0, 0.167, 0) | −0.6907 | 1.4129 | 2.8728 |
| (0, 0.167, 0.5) | −0.6907 | 1.4129 | 2.8728 |
| (0.125, 0.167, 0) | −0.7030 | 1.4132 | 2.9118 |
| (0.125, 0.167, 0.5) | −0.7034 | 1.4132 | 2.9118 |
| (0.469, 0.25, 0) | 0.5673 | 1.4539 | 1.9148 |
| (0.469, 0.25, 0.125) | 0.5673 | 1.4539 | 1.9148 |
| (0.469, 0.25, 0.25) | 0.5673 | 1.4539 | 1.9148 |
| (0.469, 0.25, 0.375) | 0.5673 | 1.4539 | 1.9148 |

BoltzTraP2 returned 0.5962 eV for the valence band's top and 1.3875 eV for the conduction band's bottom. Their difference is a gap of 0.791 eV, against 0.779 eV in the run that relaxed the cell, which had rVV10 and other settings. A semilocal gap is too narrow, and a hybrid functional widens it by mixing in exact exchange. In separate runs in our DFT code, the dielectric-dependent hybrid of r²SCAN made this state's gap 2.128 eV wider than r²SCAN did, so for transport the two sides were moved that much further apart. That matters only for carriers that heat excites across it, and leaves the masses as they are.

A series can swing between its points, so 40 further k-points beside the edges were calculated and kept out of the fit:

| k | V1 calculated | V1 fitted | C1 calculated | C1 fitted |
| --- | --- | --- | --- | --- |
| (0.005, 0.012, −0.015) | −0.6653 | −0.6655 | 1.3877 | 1.3876 |
| (−0.014, 0.009, 0.079) | −0.6654 | −0.6670 | 1.3876 | 1.3876 |
| (0.035, −0.032, 0.048) | −0.6672 | −0.6733 | 1.3888 | 1.3887 |
| (−0.028, −0.059, 0.205) | −0.6693 | −0.6748 | 1.3909 | 1.3909 |
| (0.005, 0.012, 0.486) | −0.6652 | −0.6655 | 1.3877 | 1.3876 |
| (−0.014, 0.009, −0.421) | −0.6653 | −0.6670 | 1.3876 | 1.3876 |
| (0.035, −0.032, −0.452) | −0.6672 | −0.6732 | 1.3888 | 1.3888 |
| (−0.028, −0.059, −0.295) | −0.6694 | −0.6748 | 1.3909 | 1.3909 |
| (0.13, 0.012, −0.015) | −0.6803 | −0.6754 | 1.3888 | 1.3888 |
| (0.111, 0.009, 0.079) | −0.6763 | −0.6853 | 1.3885 | 1.3884 |
| (0.16, −0.032, 0.048) | −0.6597 | −0.6399 | 1.3909 | 1.3909 |
| (0.097, −0.059, 0.205) | −0.6768 | −0.6915 | 1.3923 | 1.3923 |
| (0.13, 0.012, 0.486) | −0.6802 | −0.6754 | 1.3888 | 1.3888 |
| (0.111, 0.009, −0.421) | −0.6762 | −0.6852 | 1.3885 | 1.3884 |
| (0.16, −0.032, −0.452) | −0.6595 | −0.6398 | 1.3909 | 1.3909 |
| (0.097, −0.059, −0.295) | −0.6768 | −0.6914 | 1.3923 | 1.3923 |
| (0.255, 0.012, −0.015) | −0.3542 | −0.3551 | 1.3917 | 1.3917 |
| (0.236, 0.009, 0.079) | −0.4349 | −0.4329 | 1.3912 | 1.3912 |
| (0.285, −0.032, 0.048) | −0.2182 | −0.2213 | 1.3939 | 1.3940 |
| (0.222, −0.059, 0.205) | −0.4892 | −0.4841 | 1.3954 | 1.3954 |
| (−0.495, 0.012, −0.015) | 0.5964 | 0.5964 | 1.3954 | 1.3954 |
| (0.486, 0.009, 0.079) | 0.5910 | 0.5910 | 1.3953 | 1.3953 |
| (−0.465, −0.032, 0.048) | 0.5588 | 0.5588 | 1.3962 | 1.3963 |
| (0.472, −0.059, 0.205) | 0.5721 | 0.5721 | 1.3993 | 1.3993 |
| (−0.495, 0.012, 0.486) | 0.5964 | 0.5964 | 1.3954 | 1.3954 |
| (0.486, 0.009, −0.421) | 0.5910 | 0.5910 | 1.3953 | 1.3953 |
| (−0.465, −0.032, −0.452) | 0.5588 | 0.5588 | 1.3962 | 1.3962 |
| (0.472, −0.059, −0.295) | 0.5721 | 0.5721 | 1.3993 | 1.3993 |
| (−0.495, 0.178, −0.015) | 0.5964 | 0.5964 | 1.4287 | 1.4288 |
| (0.486, 0.175, 0.079) | 0.5912 | 0.5911 | 1.4274 | 1.4275 |
| (−0.465, 0.135, 0.048) | 0.5585 | 0.5584 | 1.4154 | 1.4154 |
| (0.472, 0.108, 0.205) | 0.5724 | 0.5724 | 1.4080 | 1.4080 |
| (−0.495, 0.178, 0.486) | 0.5964 | 0.5964 | 1.4287 | 1.4288 |
| (0.486, 0.175, −0.421) | 0.5912 | 0.5911 | 1.4274 | 1.4275 |
| (−0.465, 0.135, −0.452) | 0.5585 | 0.5584 | 1.4154 | 1.4154 |
| (0.472, 0.108, −0.295) | 0.5724 | 0.5723 | 1.4080 | 1.4080 |
| (−0.495, 0.345, −0.015) | 0.5964 | 0.5964 | 1.4882 | 1.4881 |
| (0.486, 0.342, 0.079) | 0.5912 | 0.5912 | 1.4869 | 1.4869 |
| (−0.465, 0.301, 0.048) | 0.5584 | 0.5584 | 1.4737 | 1.4737 |
| (0.472, 0.274, 0.205) | 0.5725 | 0.5725 | 1.4631 | 1.4631 |

Over all the bands, weighted by how near each level is to its edge, the root mean square miss is 0.1 meV. The series doesn't overshoot the calculated edges.

### Valleys and band edges

A valley is a minimum of a band's distance from the gap. Minima with a barrier of under 15 meV between them count as one valley, which is placed at a point of symmetry if it holds one, and its depth is that of its lowest point. These lie within 0.3 eV of their edge. Copies are those that symmetry makes, less any that are joined in that way, and more copies or bands hold more carriers at the same energy.

| Carriers | k | Depth (eV) | Copies | Bands |
| --- | --- | --- | --- | --- |
| holes | (0.5, 0.5, 0) | 0.000 | 1 | 1 |
| electrons | (0, 0, 0.5) | 0.000 | 1 | 1 |

The highest valence band is 1.36 eV wide among the calculated points, and the lowest conduction band 0.13 eV.

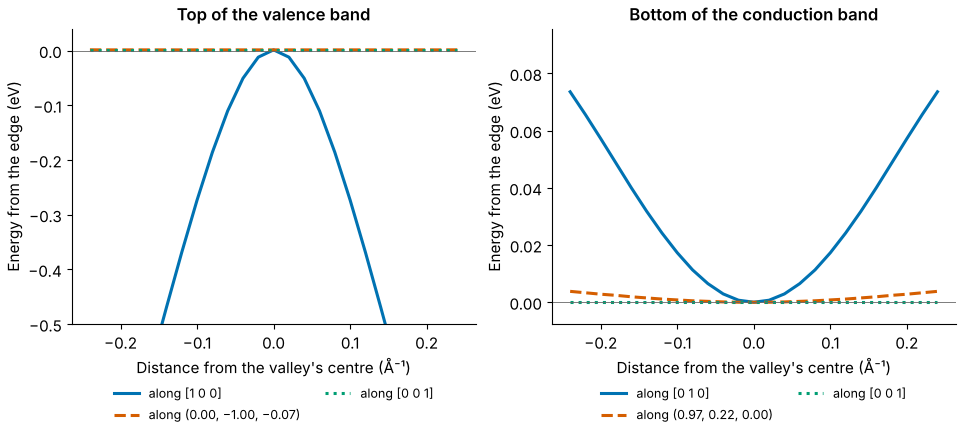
The interpolated bands of Si3Ge3C10Se2S2N20F20 (S4) near each edge, in r²SCAN, along the three principal axes of that side's conductivity. Thick lines are the band at the edge, and thin ones any of the next three that come into view. The two panels have their own scales.

The band at the holes' edge, in eV from that edge, through k = (0.5, 0.5, 0):

| Distance (Å⁻¹) | Along [1 0 0] | Along (0.00, −1.00, −0.07) | Along [0 0 1] |
| --- | --- | --- | --- |
| −0.24 | −0.9652 | 0.0013 | 0.0012 |
| −0.22 | −0.8739 | 0.0012 | 0.0012 |
| −0.20 | −0.7768 | 0.0012 | 0.0012 |
| −0.18 | −0.6757 | 0.0012 | 0.0012 |
| −0.16 | −0.5725 | 0.0012 | 0.0012 |
| −0.14 | −0.4694 | 0.0012 | 0.0012 |
| −0.12 | −0.3688 | 0.0012 | 0.0012 |
| −0.10 | −0.2733 | 0.0012 | 0.0012 |
| −0.08 | −0.1860 | 0.0012 | 0.0012 |
| −0.06 | −0.1103 | 0.0012 | 0.0012 |
| −0.04 | −0.0507 | 0.0012 | 0.0012 |
| −0.02 | −0.0121 | 0.0012 | 0.0012 |
| 0.00 | 0.0012 | 0.0012 | 0.0012 |
| 0.02 | −0.0121 | 0.0012 | 0.0012 |
| 0.04 | −0.0507 | 0.0012 | 0.0012 |
| 0.06 | −0.1103 | 0.0012 | 0.0012 |
| 0.08 | −0.1860 | 0.0012 | 0.0012 |
| 0.10 | −0.2733 | 0.0012 | 0.0012 |
| 0.12 | −0.3688 | 0.0012 | 0.0012 |
| 0.14 | −0.4694 | 0.0012 | 0.0012 |
| 0.16 | −0.5725 | 0.0012 | 0.0012 |
| 0.18 | −0.6757 | 0.0012 | 0.0012 |
| 0.20 | −0.7768 | 0.0012 | 0.0012 |
| 0.22 | −0.8739 | 0.0012 | 0.0012 |
| 0.24 | −0.9652 | 0.0013 | 0.0012 |

Its rise is its mean move away from the gap at ±0.04 Å⁻¹, and a parabola has m/mₑ = 3.81 eV Å² × k² over that rise. These masses are the fitted series' at this one point, and the next section's average over all the warm carriers.

| Along | Rise (meV) | Mass (mₑ) |
| --- | --- | --- |
| [1 0 0] | 51.90 | 0.12 |
| (0.00, −1.00, −0.07) | 0.00 | flat |
| [0 0 1] | 0.00 | flat |

The band at the electrons' edge, in eV from that edge, through k = (0, 0, 0.5):

| Distance (Å⁻¹) | Along [0 1 0] | Along (0.97, 0.22, 0.00) | Along [0 0 1] |
| --- | --- | --- | --- |
| −0.24 | 0.0736 | 0.0038 | 0.0000 |
| −0.22 | 0.0656 | 0.0033 | 0.0000 |
| −0.20 | 0.0572 | 0.0028 | 0.0000 |
| −0.18 | 0.0486 | 0.0024 | 0.0000 |
| −0.16 | 0.0400 | 0.0019 | 0.0000 |
| −0.14 | 0.0318 | 0.0015 | 0.0000 |
| −0.12 | 0.0242 | 0.0011 | 0.0000 |
| −0.10 | 0.0173 | 0.0008 | 0.0000 |
| −0.08 | 0.0113 | 0.0005 | 0.0000 |
| −0.06 | 0.0065 | 0.0003 | 0.0000 |
| −0.04 | 0.0029 | 0.0001 | 0.0000 |
| −0.02 | 0.0007 | 0.0000 | 0.0000 |
| 0.00 | 0.0000 | 0.0000 | 0.0000 |
| 0.02 | 0.0007 | 0.0000 | 0.0000 |
| 0.04 | 0.0029 | 0.0001 | 0.0000 |
| 0.06 | 0.0065 | 0.0003 | 0.0000 |
| 0.08 | 0.0113 | 0.0005 | 0.0000 |
| 0.10 | 0.0173 | 0.0008 | 0.0000 |
| 0.12 | 0.0242 | 0.0011 | 0.0000 |
| 0.14 | 0.0318 | 0.0015 | 0.0000 |
| 0.16 | 0.0400 | 0.0019 | 0.0000 |
| 0.18 | 0.0486 | 0.0024 | 0.0000 |
| 0.20 | 0.0572 | 0.0028 | 0.0000 |
| 0.22 | 0.0656 | 0.0033 | 0.0000 |
| 0.24 | 0.0736 | 0.0038 | 0.0000 |

Its rises and masses are found in the same way.

| Along | Rise (meV) | Mass (mₑ) |
| --- | --- | --- |
| [0 1 0] | 2.90 | 2.1 |
| (0.97, 0.22, 0.00) | 0.10 | flat |
| [0 0 1] | 0.00 | flat |

### Effective masses

The mass that counts for conduction averages over every valley and band that the carriers occupy. With one time τ between collisions, σ = ne²τ/m, so the calculated σ/τ and n give the tensor 1/m without any knowledge of τ.

For holes at 300 K, BoltzTraP2 returned these densities and conductivities, with σ/τ in 10¹⁶ S/(m s):

| Fermi level into the band (eV) | Holes per cm³ | xx | xy | xz | yy | yz | zz |
| --- | --- | --- | --- | --- | --- | --- | --- |
| −0.230 | 1.43×10¹⁶ | 0.3389 | −0.0008 | −0.0002 | 0.0000 | 0.0000 | 0.0000 |
| −0.210 | 3.11×10¹⁶ | 0.7346 | −0.0017 | −0.0003 | 0.0000 | 0.0000 | 0.0000 |
| −0.190 | 6.74×10¹⁶ | 1.5918 | −0.0038 | −0.0007 | 0.0000 | 0.0000 | 0.0000 |
| −0.170 | 1.46×10¹⁷ | 3.4485 | −0.0082 | −0.0016 | 0.0000 | 0.0000 | 0.0000 |
| −0.150 | 3.16×10¹⁷ | 7.4660 | −0.0177 | −0.0035 | 0.0001 | 0.0000 | 0.0000 |
| −0.130 | 6.83×10¹⁷ | 16.1404 | −0.0382 | −0.0075 | 0.0001 | 0.0000 | 0.0000 |
| −0.110 | 1.47×10¹⁸ | 34.7860 | −0.0823 | −0.0161 | 0.0003 | 0.0000 | 0.0000 |
| −0.090 | 3.15×10¹⁸ | 74.4807 | −0.1762 | −0.0344 | 0.0006 | 0.0001 | 0.0001 |
| −0.070 | 6.67×10¹⁸ | 157.2970 | −0.3721 | −0.0727 | 0.0012 | 0.0002 | 0.0001 |
| −0.050 | 1.37×10¹⁹ | 323.1450 | −0.7643 | −0.1494 | 0.0025 | 0.0004 | 0.0003 |
| −0.030 | 2.69×10¹⁹ | 630.5080 | −1.4912 | −0.2914 | 0.0048 | 0.0007 | 0.0005 |
| −0.010 | 4.86×10¹⁹ | 1130.7800 | −2.6741 | −0.5227 | 0.0084 | 0.0013 | 0.0009 |
| +0.010 | 7.86×10¹⁹ | 1810.9600 | −4.2821 | −0.8371 | 0.0131 | 0.0021 | 0.0014 |

Between those rows, the 1.0×10¹⁷ holes per cm³ of a net doping of 10¹⁷ have this σ/τ, in the same unit:

```
    2.3632    -0.0056    -0.0011
   -0.0056     0.0000     0.0000
   -0.0011     0.0000     0.0000
```

Dividing by ne²/mₑ = 0.2818, also in that unit, gives 1/m in 1/mₑ:

```
    8.386    -0.020    -0.004
   -0.020     0.000     0.000
   -0.004     0.000     0.000
```

Its principal masses are 0.12 along [1 0 0], over 30 along (0.00, 1.00, 0.07) and over 30 along [0 0 1]. The conductivity mass of grains side by side is their harmonic mean, 0.358 mₑ. The Fermi level lies 0.180 eV from the edge, inside the gap, where one parabolic band of free electrons would hold 2.39×10¹⁶ per cm³. The density-of-states mass is therefore (1.00×10¹⁷/2.39×10¹⁶)^(2/3) = 2.59 mₑ.

With four different tenths of the k-points left out of the fit, though never the two at the edges, the conductivity mass is 0.3579, 0.3580, 0.3582 and 0.3580. Its largest change, 5.0×10⁻⁴ mₑ, is taken as the error from the sampling.

For electrons at 300 K, BoltzTraP2 returned these densities and conductivities, with σ/τ in 10¹⁶ S/(m s):

| Fermi level into the band (eV) | Electrons per cm³ | xx | xy | xz | yy | yz | zz |
| --- | --- | --- | --- | --- | --- | --- | --- |
| −0.279 | 1.02×10¹⁶ | 0.0006 | −0.0023 | 0.0000 | 0.0099 | 0.0000 | 0.0000 |
| −0.259 | 2.22×10¹⁶ | 0.0013 | −0.0049 | 0.0000 | 0.0215 | 0.0001 | 0.0000 |
| −0.239 | 4.80×10¹⁶ | 0.0029 | −0.0106 | 0.0000 | 0.0466 | 0.0001 | 0.0000 |
| −0.219 | 1.04×10¹⁷ | 0.0062 | −0.0230 | −0.0001 | 0.1010 | 0.0002 | 0.0000 |
| −0.199 | 2.26×10¹⁷ | 0.0134 | −0.0498 | −0.0001 | 0.2189 | 0.0005 | 0.0000 |
| −0.179 | 4.89×10¹⁷ | 0.0291 | −0.1078 | −0.0003 | 0.4743 | 0.0012 | 0.0000 |
| −0.159 | 1.06×10¹⁸ | 0.0630 | −0.2336 | −0.0006 | 1.0272 | 0.0025 | 0.0000 |
| −0.139 | 2.29×10¹⁸ | 0.1363 | −0.5054 | −0.0012 | 2.2227 | 0.0054 | 0.0000 |
| −0.119 | 4.95×10¹⁸ | 0.2942 | −1.0913 | −0.0027 | 4.7999 | 0.0118 | 0.0000 |
| −0.099 | 1.07×10¹⁹ | 0.6324 | −2.3461 | −0.0058 | 10.3199 | 0.0253 | 0.0001 |
| −0.079 | 2.28×10¹⁹ | 1.3463 | −4.9967 | −0.0123 | 21.9835 | 0.0538 | 0.0002 |
| −0.059 | 4.79×10¹⁹ | 2.8095 | −10.4363 | −0.0258 | 45.9371 | 0.1125 | 0.0004 |
| −0.039 | 9.78×10¹⁹ | 5.6374 | −20.9723 | −0.0518 | 92.3963 | 0.2263 | 0.0009 |

Between those rows, the 1.0×10¹⁷ electrons per cm³ of a net doping of 10¹⁷ have this σ/τ, in the same unit:

```
    0.005948    -0.022056    -0.000054
   -0.022056     0.096999     0.000238
   -0.000054     0.000238     0.000001
```

Dividing by ne²/mₑ = 0.2818, also in that unit, gives 1/m in 1/mₑ:

```
    0.02111    -0.07827    -0.00019
   -0.07827     0.34422     0.00084
   -0.00019     0.00084     0.00000
```

Its principal masses are 2.8 along [0 1 0], over 30 along (0.97, 0.22, 0.00) and over 30 along [0 0 1]. The conductivity mass of grains side by side is their harmonic mean, 8.21 mₑ. The Fermi level lies 0.220 eV from the edge, inside the gap, where one parabolic band of free electrons would hold 4.98×10¹⁵ per cm³. The density-of-states mass is therefore (1.00×10¹⁷/4.98×10¹⁵)^(2/3) = 7.39 mₑ.

With four different tenths of the k-points left out of the fit, though never the two at the edges, the conductivity mass is 8.213, 8.211, 8.214 and 8.213. Its largest change, 0.0018 mₑ, is taken as the error from the sampling. BoltzTraP2's four fits and sums, for both carriers, took 13 s on 4 CPUs (AMD EPYC).

Hotter carriers reach further from the edge, where a band is no longer a parabola and other valleys begin:

| Carriers | T (K) | Lightest | Middle | Heaviest | Conductivity mass | Density-of-states mass |
| --- | --- | --- | --- | --- | --- | --- |
| holes | 300 | 0.119 | over 30 | over 30 | 0.358 | 2.59 |
| holes | 600 | 0.127 | over 30 | over 30 | 0.380 | 1.63 |
| holes | 900 | 0.133 | over 30 | over 30 | 0.400 | 1.25 |
| electrons | 300 | 2.76 | over 30 | over 30 | 8.21 | 7.39 |
| electrons | 600 | 4.22 | over 30 | over 30 | 12.5 | 5.10 |
| electrons | 900 | 5.90 | over 30 | over 30 | 17.3 | 3.98 |

### The undoped crystal

A band holds carriers as N = 2(m kT/2πħ²)^(3/2) levels at its edge would, with m the density-of-states mass above. Heat then excites nᵢ = √(N_c N_v) exp(−E_g/2kT) of each kind. The gap is 0.791 + 2.128 = 2.919 eV, with the correction from the dielectric-dependent hybrid of r²SCAN, and is kept at its value for atoms at rest. Hybrids differ in how much exact exchange they mix in, and so in the gap. In the calculation of this polymorph's optics, HSE06 widens it by 1.354 − 0.790 = 0.564 eV. That would multiply nᵢ at 300 K by exp((2.128 − 0.564) eV/2kT), which is about 1.4×10¹³, and shows how uncertain nᵢ is.

| T (K) | N_c (per cm³) | N_v (per cm³) | E_g/2kT | nᵢ (per cm³) | Fermi level above the valence top (eV) |
| --- | --- | --- | --- | --- | --- |
| 300 | 5.04×10²⁰ | 1.05×10²⁰ | 56.46 | 6.92×10⁻⁵ | 1.439 |
| 600 | 8.18×10²⁰ | 1.47×10²⁰ | 28.23 | 1.91×10⁸ | 1.415 |
| 900 | 1.04×10²¹ | 1.82×10²⁰ | 18.82 | 2.91×10¹² | 1.392 |

### Limits

A mass's error bar is its largest change when a tenth of the k-points is left out of the fit. That covers the sampling alone, and not the functional or the model. Along (0.00, 1.00, 0.07) and [0 0 1] the holes' mass is over 3, so their motion that way would be by hopping, and band transport's values along it aren't to be believed. No Boltzmann mobility is given for holes. It would need the static permittivity and the elastic constants of this cell from DFT. No Boltzmann mobility is given for electrons. The electrons' conductivity mass is over 3 electron masses, so they would go only about an atomic spacing between collisions, and band transport doesn't describe them. Whether the crystal can be doped is a question for its defects.

## Thermoelectric transport in Si3Ge3C10Se2S2N20F20 (S4)

The bands are VASP's, in r²SCAN, with a Hubbard U where the polymorph has one.

The values are those of state S4, which stands for the polymorph. The bands, and any rates of scattering, are those of the calculation of the carriers.

### From the bands alone

The Seebeck coefficient S is the mean entropy that a carrier takes with it, over its charge. It depends on how the time between collisions changes with energy, and not on its size, so with few carriers, all of one kind, the bands nearly settle it. Rigid bands are filled to each doping. Two simple models show how much it hangs on the scattering: one time for all carriers, and a rate in proportion to the density of states, as sound waves give. σ/τ is the conductivity for each second of that one time. A mean S is tr(σS)/tr σ, in which each direction counts by its conductivity, so off-diagonal terms can put it outside the three entries shown. The second model's rate can turn the sign of S, which is that model's doing and no prediction. Where heat excites about as many carriers as the doping gives, electrons and holes cancel in S, which then hangs on the gap and on the ratio of their times.

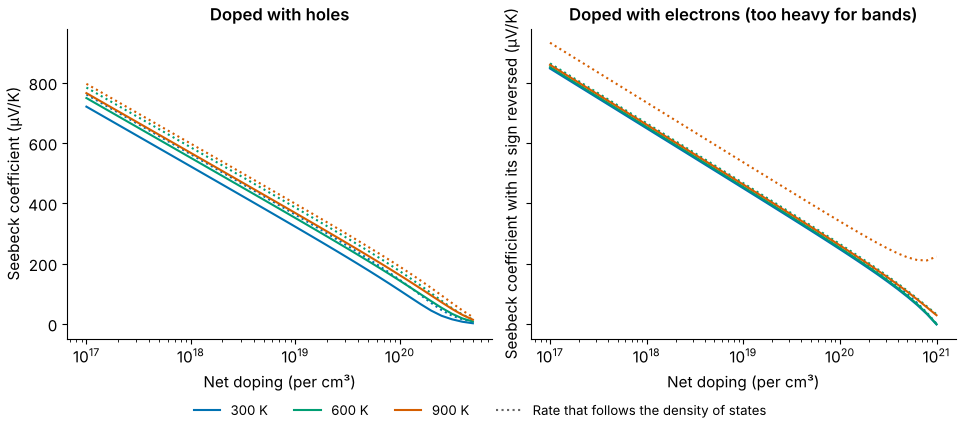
The Seebeck coefficient of Si3Ge3C10Se2S2N20F20 (S4) from its bands alone, for grains side by side. Solid lines give every carrier the same time between collisions, and dotted ones a rate of scattering in proportion to the density of states. Where the carriers are too heavy for bands, the values are only formal.

With holes, BoltzTraP2's sums give the following, with S in μV/K:

| T (K) | Net doping per cm³ | Fermi level into the band (eV) | S xx | S yy | S zz | Mean S | Mean S in the second model | σ/τ (S/(m s)) |
| --- | --- | --- | --- | --- | --- | --- | --- | --- |
| 300 | 10¹⁷ | −0.180 | +721 | +678 | +688 | +721 | +761 | 7.88×10¹⁵ |
| 300 | 3×10¹⁷ | −0.151 | +626 | +583 | +593 | +626 | +666 | 2.36×10¹⁶ |
| 300 | 10¹⁸ | −0.120 | +522 | +479 | +490 | +522 | +562 | 7.88×10¹⁶ |
| 300 | 3×10¹⁸ | −0.091 | +427 | +385 | +396 | +427 | +467 | 2.36×10¹⁷ |
| 300 | 10¹⁹ | −0.059 | +322 | +281 | +294 | +322 | +362 | 7.86×10¹⁷ |
| 300 | 3×10¹⁹ | −0.026 | +225 | +185 | +207 | +225 | +264 | 2.34×10¹⁸ |
| 300 | 10²⁰ | +0.023 | +111 | +84 | +136 | +111 | +146 | 7.61×10¹⁸ |
| 300 | 3×10²⁰ | +0.166 | +17 | +24 | −3 | +17 | +31 | 1.93×10¹⁹ |
| 600 | 10¹⁷ | −0.377 | +749 | +728 | +758 | +749 | +784 | 7.42×10¹⁵ |
| 600 | 3×10¹⁷ | −0.320 | +655 | +633 | +663 | +655 | +689 | 2.23×10¹⁶ |
| 600 | 10¹⁸ | −0.258 | +551 | +530 | +559 | +551 | +585 | 7.42×10¹⁶ |
| 600 | 3×10¹⁸ | −0.201 | +456 | +435 | +465 | +456 | +491 | 2.22×10¹⁷ |
| 600 | 10¹⁹ | −0.137 | +351 | +331 | +361 | +351 | +386 | 7.40×10¹⁷ |
| 600 | 3×10¹⁹ | −0.074 | +255 | +236 | +267 | +254 | +288 | 2.21×10¹⁸ |
| 600 | 10²⁰ | +0.010 | +143 | +133 | +161 | +143 | +175 | 7.16×10¹⁸ |
| 600 | 3×10²⁰ | +0.173 | +38 | +54 | +50 | +38 | +58 | 1.87×10¹⁹ |
| 900 | 10¹⁷ | −0.582 | +766 | +760 | +781 | +766 | +796 | 7.04×10¹⁵ |
| 900 | 3×10¹⁷ | −0.497 | +671 | +665 | +687 | +671 | +702 | 2.11×10¹⁶ |
| 900 | 10¹⁸ | −0.403 | +567 | +561 | +583 | +567 | +598 | 7.04×10¹⁶ |
| 900 | 3×10¹⁸ | −0.317 | +472 | +467 | +488 | +472 | +503 | 2.11×10¹⁷ |
| 900 | 10¹⁹ | −0.222 | +368 | +363 | +384 | +368 | +398 | 7.02×10¹⁷ |
| 900 | 3×10¹⁹ | −0.130 | +271 | +268 | +288 | +271 | +302 | 2.09×10¹⁸ |
| 900 | 10²⁰ | −0.012 | +162 | +165 | +180 | +162 | +190 | 6.78×10¹⁸ |
| 900 | 3×10²⁰ | +0.179 | +55 | +82 | +83 | +55 | +75 | 1.79×10¹⁹ |

With four different tenths of the k-points left out of the fit, the mean S at 300 K and 10¹⁹ holes per cm³ is +322.3, +322.3, +322.4 and +322.3.

With electrons, which are too heavy for band transport, so that these are formal values, BoltzTraP2's sums give the following, with S in μV/K:

| T (K) | Net doping per cm³ | Fermi level into the band (eV) | S xx | S yy | S zz | Mean S | Mean S in the second model | σ/τ (S/(m s)) |
| --- | --- | --- | --- | --- | --- | --- | --- | --- |
| 300 | 10¹⁷ | −0.220 | −851 | −854 | −784 | −847 | −860 | 3.43×10¹⁴ |
| 300 | 3×10¹⁷ | −0.192 | −756 | −759 | −689 | −752 | −765 | 1.03×10¹⁵ |
| 300 | 10¹⁸ | −0.161 | −653 | −656 | −586 | −649 | −661 | 3.43×10¹⁵ |
| 300 | 3×10¹⁸ | −0.132 | −558 | −561 | −491 | −554 | −567 | 1.03×10¹⁶ |
| 300 | 10¹⁹ | −0.101 | −454 | −457 | −387 | −450 | −463 | 3.42×10¹⁶ |
| 300 | 3×10¹⁹ | −0.072 | −360 | −361 | −291 | −354 | −367 | 1.02×10¹⁷ |
| 300 | 10²⁰ | −0.039 | −257 | −254 | −183 | −248 | −260 | 3.34×10¹⁷ |
| 300 | 3×10²⁰ | −0.003 | −167 | −150 | −79 | −144 | −154 | 9.37×10¹⁷ |
| 300 | 10²¹ | +0.061 | −58 | −3 | +10 | +2 | 0 | 1.99×10¹⁸ |
| 600 | 10¹⁷ | −0.466 | −903 | −855 | −822 | −852 | −864 | 2.25×10¹⁴ |
| 600 | 3×10¹⁷ | −0.409 | −808 | −760 | −728 | −757 | −769 | 6.75×10¹⁴ |
| 600 | 10¹⁸ | −0.347 | −704 | −657 | −624 | −653 | −666 | 2.25×10¹⁵ |
| 600 | 3×10¹⁸ | −0.290 | −610 | −562 | −529 | −559 | −571 | 6.75×10¹⁵ |
| 600 | 10¹⁹ | −0.227 | −506 | −458 | −425 | −455 | −467 | 2.24×10¹⁶ |
| 600 | 3×10¹⁹ | −0.170 | −411 | −362 | −330 | −359 | −371 | 6.67×10¹⁶ |
| 600 | 10²⁰ | −0.105 | −307 | −255 | −224 | −252 | −265 | 2.16×10¹⁷ |
| 600 | 3×10²⁰ | −0.039 | −213 | −151 | −124 | −148 | −162 | 5.90×10¹⁷ |
| 600 | 10²¹ | +0.062 | −122 | 0 | −5 | +1 | −32 | 1.18×10¹⁸ |
| 900 | 10¹⁷ | −0.717 | −1168 | −853 | −913 | −859 | −933 | 1.63×10¹⁴ |
| 900 | 3×10¹⁷ | −0.632 | −1073 | −758 | −818 | −765 | −838 | 4.89×10¹⁴ |
| 900 | 10¹⁸ | −0.538 | −969 | −654 | −714 | −661 | −734 | 1.63×10¹⁵ |
| 900 | 3×10¹⁸ | −0.453 | −875 | −560 | −620 | −566 | −640 | 4.88×10¹⁵ |
| 900 | 10¹⁹ | −0.359 | −772 | −456 | −517 | −462 | −536 | 1.62×10¹⁶ |
| 900 | 3×10¹⁹ | −0.273 | −679 | −360 | −423 | −367 | −442 | 4.82×10¹⁶ |
| 900 | 10²⁰ | −0.176 | −581 | −253 | −324 | −260 | −340 | 1.56×10¹⁷ |
| 900 | 3×10²⁰ | −0.080 | −505 | −149 | −247 | −158 | −253 | 4.23×10¹⁷ |
| 900 | 10²¹ | +0.063 | −472 | +3 | −278 | −29 | −223 | 8.62×10¹⁷ |

With four different tenths of the k-points left out of the fit, the mean S at 300 K and 10¹⁹ electrons per cm³ is −449.9, −449.8, −449.9 and −449.9.

### Limits

The error bar on a Seebeck coefficient from the bands alone is its largest change when a tenth of the k-points is left out of the fit. That covers the sampling alone, and not the functional or the model. Along (0.00, 1.00, 0.07) and [0 0 1] the holes' mass is over 3, so their motion that way would be by hopping, and band transport's values along it aren't to be believed. No power factor is given for holes. It would need the static permittivity and the elastic constants of this cell from DFT. No power factor is given for electrons. The electrons' conductivity mass is over 3 electron masses, so they would go only about an atomic spacing between collisions, and band transport doesn't describe them. The electrons are so heavy that they may hop, and the Seebeck coefficient of a band then doesn't apply. The bands are taken as rigid, and as they are at 0 K. Whether the crystal can be doped so far, or survives these temperatures, isn't decided here.
